# Simulated properties of Na5Zn3CuSi3Se3Cl18, polymorph S5

The nominal charges in Na5Zn3CuSi3Se3Cl18 are Na +1, Zn +2, Cu +1, Si +4, Se -2 and Cl -1. A structure search gave the polymorphs and their orderings their names. “The learned potential” is the interatomic potential of that search. Our DFT code, like VASP, is a plane-wave DFT code. These logs supplement a report on the compound, whose other calculations supply the inputs that aren't derived here.

S5, an ordered state, as relaxed in r²SCAN+rVV10 with no U, in fractional coordinates:
P1; a 6.581, b 11.587, c 11.635, α 91.3, β 96.5, γ 99.7
Na 0.231 0.065 0.640
Na 0.370 0.062 0.993
Na 0.578 0.451 0.453
Na 0.135 0.049 0.324
Na 0.594 0.826 0.368
Zn 0.211 0.706 0.529
Zn 0.878 0.021 0.853
Zn 0.671 0.146 0.372
Si 0.789 0.369 0.165
Si 0.363 0.506 0.738
Si 0.953 0.824 0.077
Cu 0.722 0.743 0.667
Se 0.935 0.011 0.065
Se 0.940 0.294 0.318
Se 0.392 0.700 0.721
Cl 0.301 0.468 0.901
Cl 0.525 0.431 0.201
Cl 0.992 0.504 0.115
Cl 0.694 0.263 0.018
Cl 0.225 0.781 0.034
Cl 0.715 0.713 0.985
Cl 0.942 0.782 0.249
Cl 0.306 0.900 0.489
Cl 0.328 0.612 0.385
Cl 0.851 0.666 0.513
Cl 0.482 0.020 0.228
Cl 0.429 0.215 0.469
Cl 0.851 0.025 0.480
Cl 0.117 0.177 0.823
Cl 0.989 0.873 0.753
Cl 0.542 0.019 0.800
Cl 0.630 0.442 0.713
Cl 0.135 0.413 0.620
Na has 5 to 7 Se/Cl at 2.69–3.30 Å (uncounted ones from 3.30); Zn has 4 Se/Cl at 2.23–2.46 Å; Cu has 3 Se/Cl at 2.24–2.31 Å; Si has 4 Se/Cl at 2.03–2.24 Å.
By those neighbours, the Na polyhedra share corners, edges and faces with one another and form a three-dimensional network; no two Zn share an anion; no two Cu share an anion; no two Si share an anion. All the bonds between cations and anions together form a three-dimensional network.

A calculation below may use another cell or other axes, or relax the structure again.

## Charges and bonding of Na5Zn3CuSi3Se3Cl18 in polymorph S5

It is one ordered structure, in space group P1.

Bader's analysis divides space at the surfaces across which the electron density has no gradient, so that each nucleus has a basin. The basins were found in the density of all electrons, rebuilt from the projector-augmented waves, with the weights of Yu and Trinkle in critic2. The smooth valence density was then added up in them, since a grid can't resolve the cusps at the nuclei.

The cell has 33 atoms, and these vectors in Å, which fix the axes x, y and z and all fractional coordinates: a₁ = (6.5807, -0.0129, -0.0044); a₂ = (-1.9272, 11.4260, -0.0004); a₃ = (-1.3043, -0.4803, 11.5512). The density is that of r²SCAN+rVV10 in VASP at 600 eV, on a 3×2×2 mesh of k-points, and is tabulated on a grid of 120×200×200 points.

```
       N       E                     dE             d eps       ncg     rms          rms(c)
DAV:   1    -0.271817348626E+03   -0.27182E+03   -0.65758E+00  3512   0.141E+01    0.479E+00
DAV:   2    -0.271723557469E+03    0.93791E-01   -0.12345E+00  4152   0.155E+01    0.335E+00
DAV:   3    -0.271718199171E+03    0.53583E-02   -0.18629E-01  4328   0.328E+00    0.201E+00
DAV:   4    -0.271715903524E+03    0.22956E-02   -0.47513E-02  4328   0.221E+00    0.252E-01
DAV:   5    -0.271715562538E+03    0.34099E-03   -0.14731E-02  4304   0.102E+00    0.190E-01
DAV:   6    -0.271715219614E+03    0.34292E-03   -0.10718E-03  4464   0.228E-01    0.149E-01
DAV:   7    -0.271714789051E+03    0.43056E-03   -0.54977E-04  3896   0.102E-01    0.457E-02
DAV:   8    -0.271714632534E+03    0.15652E-03   -0.13581E-04  3656   0.866E-02    0.294E-02
DAV:   9    -0.271714580712E+03    0.51821E-04   -0.46701E-05  2840   0.614E-02    0.139E-02
DAV:  10    -0.271714551834E+03    0.28878E-04   -0.10869E-04  3448   0.663E-02    0.103E-02
DAV:  11    -0.271714560074E+03   -0.82402E-05   -0.68663E-05  3232   0.346E-02
   1 F= -.27171456E+03 E0= -.27171456E+03  d E =-.413376E-21
```

This is critic2's table, with the atoms in order of atomic number. Volumes are in bohr³, each of 0.14818 Å³. The last column has the valence electrons in each basin, and the columns cp, ncp and mult, which label the sites, aren't used. Nor are Pop and Lap, the sums of the whole density and its Laplacian, which the cusps spoil.

```
* Integrated atomic properties
# Integrable properties 1 to 4
# Id   cp   ncp   Name  Z   mult     Volume            Pop             Lap          electrons
  1    1    1      Na   11  --   6.64897499E+01  1.01806261E+01  2.58655318E-02  6.11471783E+00
  2    2    2      Na   11  --   7.01985097E+01  1.00113243E+01  2.10567667E-02  6.11340717E+00
  3    3    3      Na   11  --   7.17461821E+01  1.00259747E+01 -2.06396080E-02  6.10474677E+00
  4    4    4      Na   11  --   6.60954503E+01  1.01588157E+01 -1.09650507E-01  6.12044096E+00
  5    5    5      Na   11  --   7.04300425E+01  1.00547298E+01  8.09411578E-02  6.10944786E+00
  6    6    6      Si   14  --   3.99277991E+01  1.13238544E+01  1.43775803E-01  1.31144999E+00
  7    7    7      Si   14  --   3.95544750E+01  1.11280292E+01  5.19996201E-01  1.31697522E+00
  8    8    8      Si   14  --   3.78621845E+01  1.11511668E+01  1.46758162E+00  1.29991870E+00
  9    9    9      Cl   17  --   2.45145598E+02  1.78203932E+01 -1.41551508E-01  7.72779946E+00
  10   10   10     Cl   17  --   2.53843445E+02  1.83894639E+01 -1.17669493E-01  7.76073566E+00
  11   11   11     Cl   17  --   2.30899454E+02  1.87677720E+01 -3.90006830E-01  7.73025895E+00
  12   12   12     Cl   17  --   2.43190727E+02  1.73655664E+01 -5.44733533E-02  7.75193619E+00
  13   13   13     Cl   17  --   2.41106556E+02  1.81433840E+01  5.88289512E-01  7.74958678E+00
  14   14   14     Cl   17  --   2.31217581E+02  1.78836709E+01 -1.53984415E-01  7.73790958E+00
  15   15   15     Cl   17  --   2.23820953E+02  1.77158971E+01 -5.10477991E-02  7.77578726E+00
  16   16   16     Cl   17  --   2.04081713E+02  1.78927017E+01  1.53235818E-01  7.73859009E+00
  17   17   17     Cl   17  --   2.36539802E+02  1.77260180E+01 -2.47122525E-01  7.71120775E+00
  18   18   18     Cl   17  --   2.10393809E+02  1.75796790E+01  4.37837977E-01  7.67997213E+00
  19   19   19     Cl   17  --   2.28964682E+02  1.79049450E+01  9.46233681E-02  7.74905635E+00
  20   20   20     Cl   17  --   2.48070337E+02  1.77651687E+01 -1.54229343E-01  7.73439681E+00
  21   21   21     Cl   17  --   2.35159125E+02  1.89996514E+01 -3.64941638E-01  7.73407958E+00
  22   22   22     Cl   17  --   2.60607872E+02  1.74433549E+01 -1.11450622E-01  7.70631150E+00
  23   23   23     Cl   17  --   1.98433160E+02  1.74403724E+01 -1.16642098E+00  7.65168419E+00
  24   24   24     Cl   17  --   2.46234613E+02  1.82202626E+01  2.49631654E-01  7.70812145E+00
  25   25   25     Cl   17  --   2.66108483E+02  1.73857417E+01 -2.60077674E-01  7.75623806E+00
  26   26   26     Cl   17  --   2.39031168E+02  1.77977743E+01  6.11185988E-02  7.75203798E+00
  27   27   27     Cu   29  --   1.22767262E+02  2.73041623E+01 -5.24114856E-02  1.04734188E+01
  28   28   28     Zn   30  --   8.42665782E+01  2.86537770E+01  1.76993538E-01  1.09438280E+01
  29   29   29     Zn   30  --   8.66770810E+01  2.79591775E+01 -7.10867530E-01  1.09346142E+01
  30   30   30     Zn   30  --   9.00157916E+01  2.79182931E+01  2.22797621E-02  1.09666685E+01
  31   31   31     Se   34  --   2.64444265E+02  3.83287178E+01 -7.29723211E-01  7.12029148E+00
  32   32   32     Se   34  --   2.84739718E+02  3.48357362E+01 -3.77181273E-02  7.04130889E+00
  33   33   33     Se   34  --   2.20802388E+02  4.18946253E+01  8.30759342E-01  6.87305591E+00
------------------------------------------------------------------------------------------------
  Sum                            5.85886655E+03  6.33170827E+02  8.14159851E-12  2.38000000E+02
```

critic2 took 17.8 s, reading the grids included, with 16 threads (AMD EPYC).

The basins hold 238.000 of the cell's 238 valence electrons, and fill 868.19 of its 868.19 Å³. An atom's charge is the valence count that the calculation gives it, less the electrons N in its basin. Its radius is that of a sphere of the basin's volume.

| Site | Atoms | Fractional position | Valence | N | Charge (e) | Volume (Å³) | Radius (Å) |
| --- | --- | --- | --- | --- | --- | --- | --- |
| Na1 | 1 | 0.231 0.065 0.640 | 7 | 6.115 | +0.885 | 9.85 | 1.33 |
| Na2 | 1 | 0.370 0.062 0.993 | 7 | 6.113 | +0.887 | 10.40 | 1.35 |
| Na3 | 1 | 0.578 0.451 0.453 | 7 | 6.105 | +0.895 | 10.63 | 1.36 |
| Na4 | 1 | 0.135 0.049 0.324 | 7 | 6.120 | +0.880 | 9.79 | 1.33 |
| Na5 | 1 | 0.594 0.826 0.368 | 7 | 6.109 | +0.891 | 10.44 | 1.36 |
| Zn1 | 1 | 0.211 0.706 0.529 | 12 | 10.944 | +1.056 | 12.49 | 1.44 |
| Zn2 | 1 | 0.878 0.021 0.853 | 12 | 10.935 | +1.065 | 12.84 | 1.45 |
| Zn3 | 1 | 0.671 0.146 0.372 | 12 | 10.967 | +1.033 | 13.34 | 1.47 |
| Si1 | 1 | 0.789 0.369 0.165 | 4 | 1.311 | +2.689 | 5.92 | 1.12 |
| Si2 | 1 | 0.363 0.506 0.738 | 4 | 1.317 | +2.683 | 5.86 | 1.12 |
| Si3 | 1 | 0.953 0.824 0.077 | 4 | 1.300 | +2.700 | 5.61 | 1.10 |
| Cu | 1 | 0.722 0.743 0.667 | 11 | 10.473 | +0.527 | 18.19 | 1.63 |
| Se1 | 1 | 0.935 0.011 0.065 | 6 | 7.120 | -1.120 | 39.19 | 2.11 |
| Se2 | 1 | 0.940 0.294 0.318 | 6 | 7.041 | -1.041 | 42.19 | 2.16 |
| Se3 | 1 | 0.392 0.700 0.721 | 6 | 6.873 | -0.873 | 32.72 | 1.98 |
| Cl1 | 1 | 0.301 0.468 0.901 | 7 | 7.728 | -0.728 | 36.33 | 2.05 |
| Cl2 | 1 | 0.525 0.431 0.201 | 7 | 7.761 | -0.761 | 37.62 | 2.08 |
| Cl3 | 1 | 0.992 0.504 0.115 | 7 | 7.730 | -0.730 | 34.22 | 2.01 |
| Cl4 | 1 | 0.694 0.263 0.018 | 7 | 7.752 | -0.752 | 36.04 | 2.05 |
| Cl5 | 1 | 0.225 0.781 0.034 | 7 | 7.750 | -0.750 | 35.73 | 2.04 |
| Cl6 | 1 | 0.715 0.713 0.985 | 7 | 7.738 | -0.738 | 34.26 | 2.01 |
| Cl7 | 1 | 0.942 0.782 0.249 | 7 | 7.776 | -0.776 | 33.17 | 1.99 |
| Cl8 | 1 | 0.306 0.900 0.489 | 7 | 7.739 | -0.739 | 30.24 | 1.93 |
| Cl9 | 1 | 0.328 0.612 0.385 | 7 | 7.711 | -0.711 | 35.05 | 2.03 |
| Cl10 | 1 | 0.851 0.666 0.513 | 7 | 7.680 | -0.680 | 31.18 | 1.95 |
| Cl11 | 1 | 0.482 0.020 0.228 | 7 | 7.749 | -0.749 | 33.93 | 2.01 |
| Cl12 | 1 | 0.429 0.215 0.469 | 7 | 7.734 | -0.734 | 36.76 | 2.06 |
| Cl13 | 1 | 0.851 0.025 0.480 | 7 | 7.734 | -0.734 | 34.85 | 2.03 |
| Cl14 | 1 | 0.117 0.177 0.823 | 7 | 7.706 | -0.706 | 38.62 | 2.10 |
| Cl15 | 1 | 0.989 0.873 0.753 | 7 | 7.652 | -0.652 | 29.40 | 1.91 |
| Cl16 | 1 | 0.542 0.019 0.800 | 7 | 7.708 | -0.708 | 36.49 | 2.06 |
| Cl17 | 1 | 0.630 0.442 0.713 | 7 | 7.756 | -0.756 | 39.43 | 2.11 |
| Cl18 | 1 | 0.135 0.413 0.620 | 7 | 7.752 | -0.752 | 35.42 | 2.04 |

For an error bar the charges were found again in r²SCAN with lighter settings: 500 eV, a 2×1×1 mesh, a grid of 96×160×160 points and no rVV10.

```
* Integrated atomic properties
# Integrable properties 1 to 4
# Id   cp   ncp   Name  Z   mult     Volume            Pop             Lap          electrons
  1    1    1      Na   11  --   6.66790362E+01  9.96370883E+00  6.08199406E-02  6.11408200E+00
  2    2    2      Na   11  --   7.03908615E+01  1.01238476E+01 -2.38646350E-02  6.11261519E+00
  3    3    3      Na   11  --   7.19431869E+01  9.95642712E+00 -7.11435310E-02  6.10367672E+00
  4    4    4      Na   11  --   6.62652649E+01  1.05235805E+01  1.73456568E-01  6.11965513E+00
  5    5    5      Na   11  --   7.06784126E+01  1.04535696E+01  1.94707077E-01  6.10876682E+00
  6    6    6      Si   14  --   4.03228981E+01  1.11328293E+01 -9.12737000E-02  1.32524929E+00
  7    7    7      Si   14  --   3.99353112E+01  1.24713148E+01  1.31379257E+00  1.32873928E+00
  8    8    8      Si   14  --   3.82831153E+01  1.10845111E+01  3.41127633E-01  1.31367033E+00
  9    9    9      Cl   17  --   2.45054135E+02  1.94436570E+01  9.01843985E-01  7.72530665E+00
  10   10   10     Cl   17  --   2.53948901E+02  1.80267494E+01 -2.30489359E-01  7.75815472E+00
  11   11   11     Cl   17  --   2.30770375E+02  1.71742311E+01  7.20456331E-02  7.72720751E+00
  12   12   12     Cl   17  --   2.43033658E+02  1.81038612E+01 -5.57516130E-02  7.74889347E+00
  13   13   13     Cl   17  --   2.41054395E+02  1.73545851E+01 -1.55825539E-01  7.74719576E+00
  14   14   14     Cl   17  --   2.31175123E+02  1.72943992E+01  1.02372737E-01  7.73526021E+00
  15   15   15     Cl   17  --   2.23706420E+02  1.77455119E+01 -2.74956395E-01  7.77296489E+00
  16   16   16     Cl   17  --   2.03943930E+02  1.78805331E+01 -1.23299603E-01  7.73898725E+00
  17   17   17     Cl   17  --   2.36448146E+02  1.71889208E+01 -2.26580175E-01  7.71175240E+00
  18   18   18     Cl   17  --   2.10297511E+02  1.73713491E+01 -6.19368366E-01  7.67975356E+00
  19   19   19     Cl   17  --   2.28823201E+02  1.73353875E+01 -2.61953949E-01  7.74864457E+00
  20   20   20     Cl   17  --   2.48137001E+02  1.79316648E+01 -4.20146066E-02  7.73458774E+00
  21   21   21     Cl   17  --   2.35014276E+02  1.83288047E+01  4.41686410E-01  7.73402808E+00
  22   22   22     Cl   17  --   2.60651440E+02  1.73735008E+01 -3.54838075E-01  7.70622638E+00
  23   23   23     Cl   17  --   1.98387922E+02  1.73704935E+01  2.34711471E-01  7.65141345E+00
  24   24   24     Cl   17  --   2.46060558E+02  2.20770394E+01 -4.97263574E-01  7.70828777E+00
  25   25   25     Cl   17  --   2.65939861E+02  1.75203638E+01 -5.19183929E-01  7.75403250E+00
  26   26   26     Cl   17  --   2.38895342E+02  1.88207492E+01 -3.18865137E-02  7.74896020E+00
  27   27   27     Cu   29  --   1.22679597E+02  2.74090531E+01 -7.28510782E-02  1.04737128E+01
  28   28   28     Zn   30  --   8.43309607E+01  2.84012163E+01  6.14855561E-01  1.09443182E+01
  29   29   29     Zn   30  --   8.66986372E+01  2.75083864E+01  3.81558911E-01  1.09344724E+01
  30   30   30     Zn   30  --   9.00176153E+01  2.74470942E+01 -4.09564092E-02  1.09674990E+01
  31   31   31     Se   34  --   2.64246332E+02  3.36716630E+01 -2.54854173E-01  7.11609105E+00
  32   32   32     Se   34  --   2.84353285E+02  3.77724735E+01  9.57329923E-02  7.03629820E+00
  33   33   33     Se   34  --   2.20699843E+02  3.34964716E+01 -9.80356263E-01  6.86949288E+00
------------------------------------------------------------------------------------------------
  Sum                            5.85886655E+03  6.25757949E+02 -1.84074977E-13  2.37999996E+02
```

critic2 took 8.3 s, reading the grids included, with 16 threads (AMD EPYC).

Then they were found with those settings in the hybrid HSE06.

```
       N       E                     dE             d eps       ncg     rms          rms(c)
DAV:   1    -0.137452054233E+03   -0.13745E+03   -0.26630E+00   960   0.286E+01    0.309E+00
DAV:   2    -0.137509987960E+03   -0.57934E-01   -0.67742E-01   912   0.493E+00    0.329E+00
DAV:   3    -0.137507081987E+03    0.29060E-02   -0.60734E-02   992   0.189E+00    0.255E+00
DAV:   4    -0.137504823488E+03    0.22585E-02   -0.10652E-02   768   0.877E-01    0.194E+00
DAV:   5    -0.137504187154E+03    0.63633E-03   -0.31909E-03   568   0.338E-01    0.147E+00
DAV:   6    -0.137503967767E+03    0.21939E-03   -0.13797E-03   456   0.172E-01    0.111E+00
DAV:   7    -0.137503870677E+03    0.97090E-04   -0.43732E-04   384   0.160E-01    0.840E-01
DAV:   8    -0.137503832990E+03    0.37687E-04   -0.39638E-04   360   0.131E-01    0.636E-01
DAV:   9    -0.137503829461E+03    0.35290E-05   -0.30417E-04   336   0.131E-01    0.480E-01
DAV:  10    -0.137503837720E+03   -0.82592E-05   -0.23752E-04   336   0.118E-01    0.364E-01
DAV:  11    -0.137503849435E+03   -0.11714E-04   -0.16943E-04   336   0.982E-02    0.275E-01
DAV:  12    -0.137503859232E+03   -0.97972E-05   -0.11386E-04   336   0.891E-02    0.208E-01
DAV:  13    -0.137503867084E+03   -0.78523E-05   -0.80548E-05   336   0.704E-02    0.157E-01
DAV:  14    -0.137503872750E+03   -0.56661E-05   -0.53421E-05   336   0.636E-02
   1 F= -.13750387E+03 E0= -.13750387E+03  d E =-.477614E-18
```

```
* Integrated atomic properties
# Integrable properties 1 to 4
# Id   cp   ncp   Name  Z   mult     Volume            Pop             Lap          electrons
  1    1    1      Na   11  --   6.69952008E+01  9.96656370E+00  5.12002019E-02  6.11676060E+00
  2    2    2      Na   11  --   7.07710146E+01  1.01271350E+01 -2.32484784E-02  6.11574032E+00
  3    3    3      Na   11  --   7.23706086E+01  9.95890338E+00 -6.61758259E-02  6.10616534E+00
  4    4    4      Na   11  --   6.65778205E+01  1.05268413E+01  2.57759199E-01  6.12280450E+00
  5    5    5      Na   11  --   7.11373563E+01  1.04561594E+01  2.00526499E-01  6.11130524E+00
  6    6    6      Si   14  --   4.08701716E+01  1.11574386E+01 -9.65465129E-02  1.34947474E+00
  7    7    7      Si   14  --   4.03230566E+01  1.24911910E+01  1.12094279E+00  1.34820968E+00
  8    8    8      Si   14  --   3.88226701E+01  1.11092425E+01  3.16871187E-01  1.33791472E+00
  9    9    9      Cl   17  --   2.44913067E+02  1.94391116E+01  8.21319428E-01  7.72085982E+00
  10   10   10     Cl   17  --   2.54127326E+02  1.80224146E+01 -1.99681809E-01  7.75429799E+00
  11   11   11     Cl   17  --   2.30472662E+02  1.71693650E+01  6.94829346E-02  7.72259494E+00
  12   12   12     Cl   17  --   2.42844830E+02  1.80996168E+01 -7.35356034E-02  7.74494698E+00
  13   13   13     Cl   17  --   2.41071313E+02  1.73505048E+01 -1.74055200E-01  7.74308069E+00
  14   14   14     Cl   17  --   2.31369547E+02  1.72904254E+01  1.09013575E-01  7.73137386E+00
  15   15   15     Cl   17  --   2.23504762E+02  1.77404549E+01 -3.11874967E-01  7.76795828E+00
  16   16   16     Cl   17  --   2.04024068E+02  1.78802974E+01 -1.22759944E-01  7.73882570E+00
  17   17   17     Cl   17  --   2.36373074E+02  1.71897161E+01 -2.14442949E-01  7.71266653E+00
  18   18   18     Cl   17  --   2.10459744E+02  1.73691558E+01 -6.10683293E-01  7.67746154E+00
  19   19   19     Cl   17  --   2.28664651E+02  1.73355661E+01 -2.28755060E-01  7.74891278E+00
  20   20   20     Cl   17  --   2.47941718E+02  1.79320574E+01 -3.70439554E-02  7.73529776E+00
  21   21   21     Cl   17  --   2.35273906E+02  1.83292387E+01  4.06289791E-01  7.73476395E+00
  22   22   22     Cl   17  --   2.60593944E+02  1.73751087E+01 -3.68445195E-01  7.70765052E+00
  23   23   23     Cl   17  --   1.98696035E+02  1.73703152E+01  2.34507325E-01  7.65083964E+00
  24   24   24     Cl   17  --   2.46197946E+02  2.20787204E+01 -4.28571343E-01  7.70991336E+00
  25   25   25     Cl   17  --   2.66554662E+02  1.75160175E+01 -4.95997100E-01  7.75001768E+00
  26   26   26     Cl   17  --   2.38915139E+02  1.88170150E+01 -2.55761983E-02  7.74545044E+00
  27   27   27     Cu   29  --   1.20669746E+02  2.74209180E+01 -8.50604033E-02  1.04856001E+01
  28   28   28     Zn   30  --   8.34492699E+01  2.83878528E+01  6.12037020E-01  1.09310320E+01
  29   29   29     Zn   30  --   8.57466648E+01  2.74986371E+01  3.63910833E-01  1.09246755E+01
  30   30   30     Zn   30  --   8.89379803E+01  2.74361613E+01 -4.27534602E-02  1.09566734E+01
  31   31   31     Se   34  --   2.64228854E+02  3.36599906E+01 -1.81821072E-01  7.10422453E+00
  32   32   32     Se   34  --   2.84523351E+02  3.77651773E+01  3.20583354E-02  7.02927741E+00
  33   33   33     Se   34  --   2.21444393E+02  3.34907201E+01 -8.08890748E-01  6.86322603E+00
------------------------------------------------------------------------------------------------
  Sum                            5.85886655E+03  6.25758033E+02 -9.15900689E-12  2.37999996E+02
```

The error bar is the root of the sum of the squares of the two changes in each element's mean. It covers the settings and the choice between these two functionals, and not the choice of how to divide space.

| Element | First run (e) | Lighter settings (e) | HSE06 (e) | ± |
| --- | --- | --- | --- | --- |
| Na | +0.887 | +0.888 | +0.885 | 0.003 |
| Zn | +1.052 | +1.051 | +1.063 | 0.011 |
| Si | +2.691 | +2.677 | +2.655 | 0.026 |
| Cu | +0.527 | +0.526 | +0.514 | 0.012 |
| Se | -1.012 | -1.007 | -0.999 | 0.009 |
| Cl | -0.731 | -0.730 | -0.728 | 0.002 |

Hirshfeld's rule divides space otherwise. It shares the density at each point among the atoms in proportion to their free, neutral densities, and usually gives smaller charges. Here it was applied to the smooth valence density of the first run.

```
* Integrated atomic properties
# Integrable properties 1 to 4
# Id   cp   ncp   Name  Z   mult     Volume            Pop             Lap          electrons
  1    1    1      Na   11  --   1.89122844E+02  1.08957658E+01  1.65468632E+00  6.82519262E+00
  2    2    2      Na   11  --   1.89991029E+02  1.07143915E+01  1.56521373E+00  6.80878860E+00
  3    3    3      Na   11  --   1.92740432E+02  1.07279064E+01  1.62918708E+00  6.80056158E+00
  4    4    4      Na   11  --   1.61155099E+02  1.08677241E+01  1.51165950E+00  6.82078791E+00
  5    5    5      Na   11  --   1.81786340E+02  1.07556028E+01  1.64275374E+00  6.80509473E+00
  6    6    6      Si   14  --   1.69420804E+02  1.37408551E+01  2.90264789E+00  3.72475150E+00
  7    7    7      Si   14  --   1.62610072E+02  1.35397255E+01  2.94955609E+00  3.72625197E+00
  8    8    8      Si   14  --   1.49392865E+02  1.35846347E+01  2.91399416E+00  3.73023038E+00
  9    9    9      Cl   17  --   2.06477504E+02  1.71651267E+01 -8.61423247E-01  7.06985274E+00
  10   10   10     Cl   17  --   1.95525541E+02  1.76809103E+01 -1.06236998E+00  7.05066780E+00
  11   11   11     Cl   17  --   1.93466176E+02  1.81104879E+01 -8.95379351E-01  7.07043388E+00
  12   12   12     Cl   17  --   1.91816629E+02  1.66591802E+01 -1.07729341E+00  7.04395034E+00
  13   13   13     Cl   17  --   1.92440754E+02  1.74456821E+01 -1.01724604E+00  7.04989935E+00
  14   14   14     Cl   17  --   1.90741298E+02  1.72117864E+01 -9.52919511E-01  7.06355774E+00
  15   15   15     Cl   17  --   1.69194217E+02  1.69763067E+01 -1.18209922E+00  7.03511786E+00
  16   16   16     Cl   17  --   1.56419334E+02  1.73600801E+01 -9.49835973E-01  7.20821202E+00
  17   17   17     Cl   17  --   1.79418356E+02  1.72505113E+01 -8.04929960E-01  7.23748062E+00
  18   18   18     Cl   17  --   1.58225965E+02  1.70606414E+01 -7.85438101E-01  7.16086400E+00
  19   19   19     Cl   17  --   1.64905490E+02  1.73560104E+01 -1.01361748E+00  7.20232643E+00
  20   20   20     Cl   17  --   1.76493843E+02  1.72251256E+01 -9.87323583E-01  7.19646231E+00
  21   21   21     Cl   17  --   1.72057091E+02  1.84588313E+01 -9.80535400E-01  7.19545605E+00
  22   22   22     Cl   17  --   1.95083306E+02  1.69764739E+01 -7.70024573E-01  7.24109300E+00
  23   23   23     Cl   17  --   1.56731193E+02  1.69540891E+01 -6.81351050E-01  7.16475245E+00
  24   24   24     Cl   17  --   1.80503922E+02  1.77276032E+01 -8.28984600E-01  7.21703509E+00
  25   25   25     Cl   17  --   2.11404096E+02  1.66798055E+01 -1.04299562E+00  7.04863812E+00
  26   26   26     Cl   17  --   1.88848730E+02  1.70948507E+01 -1.06993881E+00  7.04722303E+00
  27   27   27     Cu   29  --   1.54073222E+02  2.76900205E+01  4.98359657E-02  1.08583391E+01
  28   28   28     Zn   30  --   1.34769487E+02  2.94072985E+01  6.87420938E-01  1.16906789E+01
  29   29   29     Zn   30  --   1.44396568E+02  2.87199321E+01  6.25564725E-01  1.16895059E+01
  30   30   30     Zn   30  --   1.42932796E+02  2.86447389E+01  5.43072420E-01  1.16865798E+01
  31   31   31     Se   34  --   1.99350470E+02  3.73830512E+01 -7.99166225E-01  6.19761495E+00
  32   32   32     Se   34  --   2.17161799E+02  3.39613621E+01 -6.88301901E-01  6.18814629E+00
  33   33   33     Se   34  --   1.90209280E+02  4.11443154E+01 -2.24418519E-01  6.14445295E+00
------------------------------------------------------------------------------------------------
  Sum                            5.85886655E+03  6.33170827E+02  4.78396628E-10  2.38000000E+02
```

critic2 took 30.8 s, reading the grids included, with 16 threads (AMD EPYC).

| Element | Valence | Mean N | Hirshfeld charge (e) | Bader charge (e) |
| --- | --- | --- | --- | --- |
| Na | 7 | 6.812 | +0.188 | +0.887 |
| Zn | 12 | 11.689 | +0.311 | +1.052 |
| Si | 4 | 3.727 | +0.273 | +2.691 |
| Cu | 11 | 10.858 | +0.142 | +0.527 |
| Se | 6 | 6.177 | -0.177 | -1.012 |
| Cl | 7 | 7.128 | -0.128 | -0.731 |

The nominal charges are oxidation states that were assumed with the composition, and not calculated, so they need not be this structure's. Against them the mean Bader charges are Na +0.89 for +1 (89%), Zn +1.05 for +2 (53%), Si +2.69 for +4 (67%), Cu +0.53 for +1 (53%), Se -1.01 for -2 (51%) and Cl -0.73 for -1 (73%).

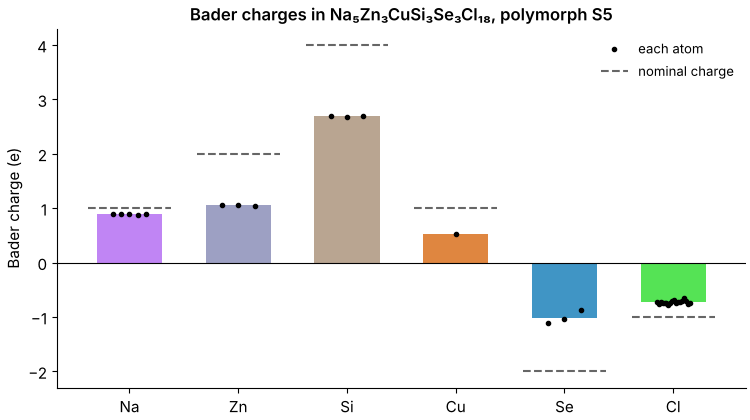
The Bader charge of each atom (dots) and each element's mean (bars), with the assumed nominal charges (dashed).

Neighbours are pairs with no third atom in the sphere that they span, and within 1.2 times either atom's nearest distance, with each distance scaled by the two covalent radii. A contact with under a fifth of the density of the densest one between the same elements is left out, as is one whose line dips twice. Along each pair's straight line the density of all electrons was interpolated, and its least value found. That lies close to the bond critical point of an unbent bond. It is low where closed shells touch, and higher where electrons are shared. Its place divides the distance into two radii.

| Pair | Distance (Å) | In the cell | Least density (e/Å³) | First radius (Å) | Second radius (Å) |
| --- | --- | --- | --- | --- | --- |
| Si3–Se1 | 2.195 | 1 | 0.740 | 0.81 | 1.38 |
| Si1–Se2 | 2.202 | 1 | 0.730 | 0.81 | 1.39 |
| Si2–Se3 | 2.237 | 1 | 0.709 | 0.83 | 1.41 |
| Si1–Cl3 | 2.027 | 1 | 0.758 | 0.75 | 1.28 |
| Si2–Cl1 | 2.027 | 1 | 0.760 | 0.75 | 1.28 |
| Si3–Cl6 | 2.032 | 1 | 0.751 | 0.75 | 1.28 |
| Si3–Cl5 | 2.050 | 1 | 0.726 | 0.76 | 1.29 |
| Si2–Cl18 | 2.052 | 1 | 0.721 | 0.76 | 1.29 |
| Si1–Cl4 | 2.064 | 1 | 0.703 | 0.74 | 1.32 |
| Si2–Cl17 | 2.065 | 1 | 0.704 | 0.74 | 1.32 |
| Si1–Cl2 | 2.068 | 1 | 0.700 | 0.74 | 1.32 |
| Si3–Cl7 | 2.081 | 1 | 0.678 | 0.75 | 1.33 |
| Cu–Se3 | 2.310 | 1 | 0.536 | 1.06 | 1.25 |
| Zn2–Cl16 | 2.229 | 1 | 0.542 | 1.00 | 1.23 |
| Zn2–Cl14 | 2.249 | 1 | 0.525 | 1.01 | 1.24 |
| Zn1–Cl9 | 2.263 | 1 | 0.508 | 1.02 | 1.24 |
| Zn3–Cl12 | 2.289 | 1 | 0.478 | 1.03 | 1.26 |
| Zn3–Cl13 | 2.294 | 1 | 0.474 | 1.03 | 1.26 |
| Zn1–Cl8 | 2.295 | 1 | 0.470 | 1.03 | 1.26 |
| Zn3–Cl11 | 2.299 | 1 | 0.467 | 1.03 | 1.26 |
| Zn2–Cl15 | 2.301 | 1 | 0.467 | 1.04 | 1.27 |
| Zn1–Cl10 | 2.320 | 1 | 0.447 | 1.04 | 1.28 |
| Cu–Cl15 | 2.241 | 1 | 0.511 | 1.03 | 1.21 |
| Cu–Cl10 | 2.293 | 1 | 0.456 | 1.05 | 1.24 |
| Zn3–Se2 | 2.400 | 1 | 0.473 | 1.08 | 1.32 |
| Zn1–Se3 | 2.416 | 1 | 0.461 | 1.09 | 1.33 |
| Zn2–Se1 | 2.465 | 1 | 0.410 | 1.08 | 1.38 |
| Na2–Cl16 | 2.692 | 1 | 0.108 | 1.10 | 1.59 |
| Na1–Cl14 | 2.708 | 1 | 0.105 | 1.11 | 1.60 |
| Na1–Cl8 | 2.720 | 1 | 0.097 | 1.12 | 1.60 |
| Na4–Cl11 | 2.720 | 1 | 0.101 | 1.12 | 1.60 |
| Na5–Cl8 | 2.725 | 1 | 0.099 | 1.12 | 1.61 |
| Na4–Cl13 | 2.740 | 1 | 0.099 | 1.12 | 1.62 |
| Na1–Cl16 | 2.743 | 1 | 0.087 | 1.12 | 1.62 |
| Na3–Cl9 | 2.755 | 1 | 0.093 | 1.13 | 1.63 |
| Na3–Cl12 | 2.771 | 1 | 0.089 | 1.14 | 1.63 |
| Na5–Cl9 | 2.813 | 1 | 0.083 | 1.13 | 1.69 |
| Na5–Cl13 | 2.825 | 1 | 0.078 | 1.16 | 1.67 |
| Na2–Cl11 | 2.832 | 1 | 0.075 | 1.16 | 1.67 |
| Na3–Cl10 | 2.833 | 1 | 0.074 | 1.16 | 1.67 |
| Na4–Cl12 | 2.853 | 1 | 0.074 | 1.14 | 1.71 |
| Na2–Cl4 | 2.864 | 1 | 0.064 | 1.17 | 1.69 |
| Na4–Cl8 | 2.876 | 1 | 0.068 | 1.18 | 1.70 |
| Na1–Cl13 | 2.902 | 1 | 0.062 | 1.19 | 1.71 |
| Na5–Cl7 | 2.904 | 1 | 0.060 | 1.19 | 1.71 |
| Na3–Cl2 | 2.911 | 1 | 0.061 | 1.19 | 1.72 |
| Na2–Cl14 | 2.927 | 1 | 0.065 | 1.17 | 1.76 |
| Na1–Cl12 | 2.935 | 1 | 0.059 | 1.17 | 1.76 |
| Na1–Cl15 | 2.938 | 1 | 0.059 | 1.18 | 1.76 |
| Na5–Cl11 | 2.946 | 1 | 0.059 | 1.18 | 1.77 |
| Na3–Cl17 | 3.019 | 1 | 0.049 | 1.21 | 1.81 |
| Na5–Cl10 | 3.111 | 1 | 0.040 | 1.24 | 1.87 |
| Na4–Cl7 | 3.201 | 1 | 0.033 | 1.28 | 1.92 |
| Na2–Se1 | 3.042 | 1 | 0.072 | 1.19 | 1.86 |
| Na4–Se1 | 3.134 | 1 | 0.053 | 1.22 | 1.91 |
| Na4–Se2 | 3.305 | 1 | 0.037 | 1.29 | 2.02 |
| Na2–Zn2 | 3.404 | 1 | 0.037 | 1.33 | 2.08 |
| Na5–Zn1 | 3.439 | 1 | 0.045 | 1.31 | 2.13 |
| Na4–Zn3 | 3.490 | 1 | 0.044 | 1.33 | 2.16 |
| Na1–Na4 | 3.656 | 1 | 0.025 | 1.57 | 2.08 |

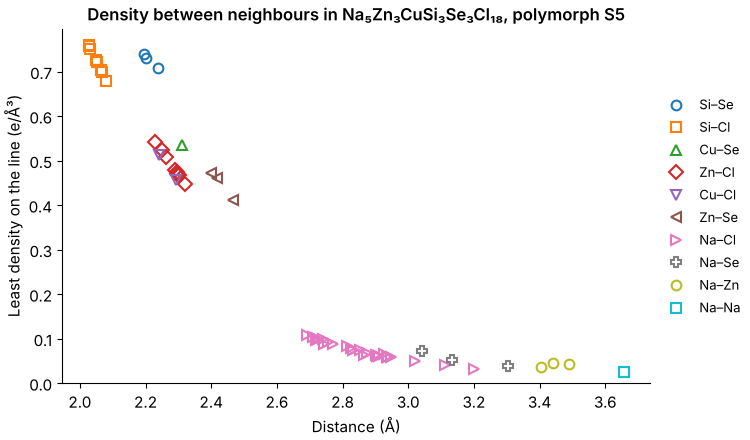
The least electron density on the straight line between each pair of neighbours, against their distance.

This is the density in e/Å³ along the densest contact of each pair of elements, against the share of the way from the first atom to the second.

| Share | Si–Se, 2.19 Å | Si–Cl, 2.03 Å | Cu–Se, 2.31 Å | Zn–Cl, 2.23 Å | Cu–Cl, 2.24 Å | Zn–Se, 2.40 Å | Na–Cl, 2.69 Å | Na–Se, 3.04 Å | Na–Zn, 3.44 Å | Na–Na, 3.66 Å |
| --- | --- | --- | --- | --- | --- | --- | --- | --- | --- | --- |
| 0.15 | 13.8 | 18.4 | 28 | 32.6 | 30.2 | 26.6 | 7.45 | 4.96 | 3.1 | 2.4 |
| 0.20 | 3.92 | 5.73 | 11.1 | 12.7 | 12.5 | 9.34 | 2.59 | 1.5 | 0.803 | 0.578 |
| 0.25 | 1.39 | 1.95 | 4.17 | 4.71 | 4.84 | 3.29 | 0.905 | 0.468 | 0.226 | 0.153 |
| 0.30 | 0.831 | 0.965 | 1.73 | 1.91 | 1.99 | 1.35 | 0.338 | 0.166 | 0.0806 | 0.052 |
| 0.35 | 0.742 | 0.767 | 0.893 | 0.942 | 0.971 | 0.714 | 0.154 | 0.0828 | 0.048 | 0.0294 |
| 0.40 | 0.747 | 0.781 | 0.607 | 0.615 | 0.608 | 0.514 | 0.108 | 0.0727 | 0.0459 | 0.0251 |
| 0.45 | 0.773 | 0.862 | 0.536 | 0.542 | 0.512 | 0.473 | 0.124 | 0.0931 | 0.0528 | 0.0249 |
| 0.50 | 0.82 | 0.986 | 0.57 | 0.591 | 0.555 | 0.51 | 0.18 | 0.136 | 0.0643 | 0.0253 |
| 0.55 | 0.895 | 1.16 | 0.672 | 0.733 | 0.697 | 0.605 | 0.281 | 0.206 | 0.0807 | 0.0255 |
| 0.60 | 1.01 | 1.38 | 0.833 | 0.96 | 0.927 | 0.753 | 0.45 | 0.317 | 0.106 | 0.0261 |
| 0.65 | 1.2 | 1.65 | 1.07 | 1.27 | 1.25 | 0.967 | 0.719 | 0.487 | 0.151 | 0.0305 |
| 0.70 | 1.71 | 1.93 | 1.51 | 1.64 | 1.64 | 1.34 | 1.11 | 0.741 | 0.255 | 0.0526 |
| 0.75 | 3.5 | 2.27 | 2.83 | 2 | 2.02 | 2.4 | 1.62 | 1.15 | 0.548 | 0.153 |
| 0.80 | 10.7 | 3.89 | 8.29 | 2.83 | 2.81 | 6.84 | 2.11 | 2.28 | 1.65 | 0.575 |
| 0.85 | 37 | 14.4 | 30.6 | 9.1 | 8.85 | 26.3 | 3.91 | 8.83 | 6.78 | 2.39 |

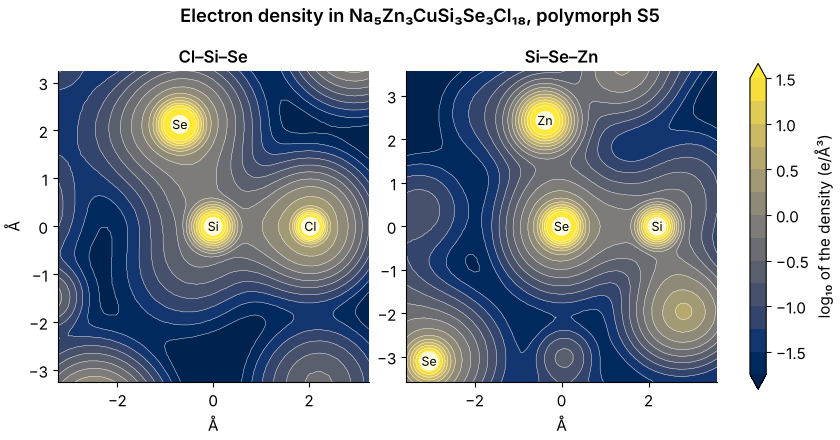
The density of all electrons in planes through Cl–Si–Se and Si–Se–Zn, with contours a quarter of a decade apart. Atoms within 0.35 Å of a plane are labelled.

The electron localisation function, ELF, is near 1 where electrons pair, 0.5 in a uniform gas, and near 0 between closed shells. It was found from the smooth valence orbitals on a grid of 40×70×70 points, so it is only qualitative near a nucleus, and means nothing inside the cores. These are its values along the same lines.

| Share | Si–Se | Si–Cl | Cu–Se | Zn–Cl | Cu–Cl | Zn–Se | Na–Cl | Na–Se | Na–Zn | Na–Na |
| --- | --- | --- | --- | --- | --- | --- | --- | --- | --- | --- |
| 0.25 | 0.80 | 0.57 | 0.11 | 0.07 | 0.10 | 0.10 | 0.34 | 0.27 | 0.14 | 0.11 |
| 0.30 | 0.88 | 0.75 | 0.16 | 0.14 | 0.15 | 0.17 | 0.17 | 0.08 | 0.02 | 0.01 |
| 0.35 | 0.91 | 0.83 | 0.17 | 0.18 | 0.15 | 0.21 | 0.03 | 0.01 | 0.01 | 0.01 |
| 0.40 | 0.91 | 0.86 | 0.18 | 0.19 | 0.13 | 0.24 | 0.02 | 0.05 | 0.02 | 0.01 |
| 0.45 | 0.90 | 0.87 | 0.32 | 0.26 | 0.19 | 0.39 | 0.15 | 0.29 | 0.04 | 0.01 |
| 0.50 | 0.89 | 0.87 | 0.58 | 0.49 | 0.42 | 0.64 | 0.51 | 0.67 | 0.06 | 0.02 |
| 0.55 | 0.86 | 0.86 | 0.78 | 0.72 | 0.69 | 0.81 | 0.78 | 0.83 | 0.07 | 0.02 |
| 0.60 | 0.83 | 0.85 | 0.86 | 0.83 | 0.82 | 0.86 | 0.86 | 0.87 | 0.09 | 0.01 |
| 0.65 | 0.79 | 0.83 | 0.88 | 0.85 | 0.87 | 0.87 | 0.89 | 0.89 | 0.11 | 0.01 |
| 0.70 | 0.72 | 0.78 | 0.87 | 0.84 | 0.86 | 0.85 | 0.90 | 0.90 | 0.12 | 0.01 |
| 0.75 | 0.63 | 0.67 | 0.83 | 0.79 | 0.82 | 0.81 | 0.89 | 0.89 | 0.17 | 0.10 |

| Pair | Mean ELF where the density is least |
| --- | --- |
| Si–Se | 0.91 |
| Si–Cl | 0.84 |
| Cu–Se | 0.37 |
| Zn–Cl | 0.24 |
| Cu–Cl | 0.21 |
| Zn–Se | 0.36 |
| Na–Cl | 0.02 |
| Na–Se | 0.02 |
| Na–Zn | 0.02 |
| Na–Na | 0.01 |

Only the outer shell of Si counts in this ELF, which raises it beside that element even where a bond is ionic. A high value there doesn't show covalent bonding.

Its maxima above 0.6 that lie over 0.45 Å from every nucleus mark bonding pairs, lone pairs, or the closed outer shell of an anion or a cation. One this close to a heavy atom can lie inside its core. In a void with almost no density the function is unreliable. Those over 0.5 Å beyond the nearest atom's covalent radius aren't listed. This is the highest beside each site.

| Nearest site | ELF | Fractional position | Distance (Å) | Next nearest | Its distance (Å) |
| --- | --- | --- | --- | --- | --- |
| Se3 | 0.94 | 0.350 0.729 0.786 | 0.91 | Si2 | 2.64 |
| Se2 | 0.93 | 0.050 0.257 0.300 | 0.94 | Na4 | 2.58 |
| Se1 | 0.93 | 0.825 0.029 0.086 | 0.84 | Si3 | 2.65 |
| Si2 | 0.92 | 0.375 0.586 0.729 | 0.92 | Se3 | 1.31 |
| Cl17 | 0.91 | 0.725 0.486 0.743 | 0.78 | Si2 | 2.43 |
| Cl7 | 0.91 | 0.950 0.714 0.257 | 0.81 | Si3 | 2.48 |
| Cl2 | 0.91 | 0.475 0.457 0.143 | 0.80 | Si1 | 2.45 |
| Cl1 | 0.91 | 0.300 0.400 0.914 | 0.81 | Si2 | 2.45 |
| Cl5 | 0.91 | 0.200 0.729 0.986 | 0.80 | Si3 | 2.43 |
| Cl4 | 0.91 | 0.800 0.243 0.000 | 0.81 | Si1 | 2.41 |
| Cl3 | 0.91 | 0.950 0.529 0.057 | 0.78 | Si1 | 2.43 |
| Cl18 | 0.91 | 0.125 0.343 0.629 | 0.82 | Si2 | 2.47 |
| Si1 | 0.91 | 0.850 0.343 0.229 | 0.88 | Se2 | 1.32 |
| Si3 | 0.91 | 0.950 0.900 0.071 | 0.89 | Se1 | 1.31 |
| Cl6 | 0.91 | 0.750 0.657 0.957 | 0.80 | Si3 | 2.46 |
| Cl15 | 0.91 | 0.050 0.843 0.800 | 0.77 | Cu | 2.59 |
| Cl10 | 0.91 | 0.800 0.600 0.500 | 0.78 | Na3 | 2.08 |
| Cl9 | 0.90 | 0.250 0.600 0.329 | 0.78 | Zn1 | 2.67 |
| Cl14 | 0.90 | 0.075 0.229 0.843 | 0.74 | Zn2 | 2.55 |
| Cl12 | 0.90 | 0.450 0.286 0.471 | 0.81 | Na3 | 1.99 |
| Cl8 | 0.90 | 0.325 0.943 0.543 | 0.78 | Na1 | 2.02 |
| Cl16 | 0.90 | 0.500 0.957 0.771 | 0.78 | Zn2 | 2.54 |
| Cl11 | 0.90 | 0.525 0.043 0.171 | 0.78 | Na2 | 2.24 |
| Cl13 | 0.90 | 0.800 0.957 0.471 | 0.81 | Na5 | 2.11 |

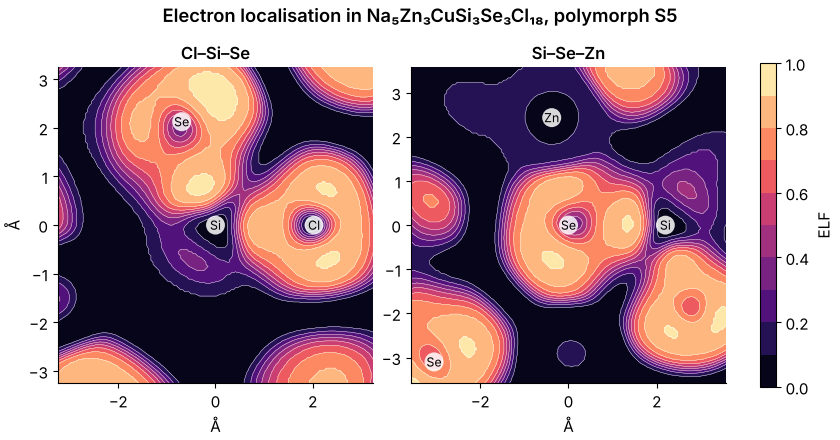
The electron localisation function of the valence electrons in planes through Cl–Si–Se and Si–Se–Zn. Atoms within 0.35 Å of a plane are labelled, and values inside their cores mean nothing. Any specks or ragged edges where the density is low are numerical noise.

VASP averages an electron's electrostatic energy in the smooth density over a small sphere round each nucleus. Between atoms of one element, a lower energy tends to bind the core electrons more tightly. It isn't a core level, which also feels exchange and correlation, and the true shape of the atom's own shells inside its sphere. So calculated core levels can split by more or less. These are VASP's values in eV, with the atoms in order of atomic number.

```
 average (electrostatic) potential at core
       1 -51.8492       2 -52.2353       3 -52.5417       4 -52.2607       5 -52.3367
       6 -92.4915       7 -92.4957       8 -92.4829       9-152.7194      10-153.0490
      11-152.7142      12-153.0009      13-152.9018      14-152.8253      15-153.1440
      16-151.7542      17-151.7125      18-152.4607      19-152.0125      20-152.0554
      21-151.9137      22-151.4299      23-152.0404      24-151.6205      25-153.0313
      26-152.9489      27 -61.5084      28 -72.0926      29 -71.9047      30 -72.1522
      31 -60.3627      32 -60.4354      33 -60.7042
```

| Site | Energy at the core (eV) | Below the element's mean (eV) | Madelung potential of the Bader charges (V) | Of the nominal charges (V) |
| --- | --- | --- | --- | --- |
| Na1 | -51.849 | -0.40 | -8.74 | -10.86 |
| Na2 | -52.235 | -0.01 | -6.75 | -8.51 |
| Na3 | -52.542 | +0.30 | -6.78 | -8.06 |
| Na4 | -52.261 | +0.02 | -6.52 | -8.39 |
| Na5 | -52.337 | +0.09 | -7.06 | -8.01 |
| Zn1 | -72.093 | +0.04 | -9.54 | -17.15 |
| Zn2 | -71.905 | -0.15 | -10.05 | -17.75 |
| Zn3 | -72.152 | +0.10 | -9.05 | -16.86 |
| Si1 | -92.492 | 0.00 | -21.11 | -31.44 |
| Si2 | -92.496 | +0.01 | -20.84 | -31.18 |
| Si3 | -92.483 | -0.01 | -20.68 | -30.58 |
| Cu | -61.508 | 0.00 | -5.35 | -9.99 |
| Se1 | -60.363 | -0.14 | +13.39 | +21.49 |
| Se2 | -60.435 | -0.07 | +11.70 | +20.01 |
| Se3 | -60.704 | +0.20 | +10.48 | +20.54 |
| Cl1 | -152.719 | +0.31 | +7.76 | +11.63 |
| Cl2 | -153.049 | +0.64 | +9.27 | +12.92 |
| Cl3 | -152.714 | +0.31 | +8.16 | +12.22 |
| Cl4 | -153.001 | +0.59 | +9.15 | +12.85 |
| Cl5 | -152.902 | +0.49 | +9.11 | +12.75 |
| Cl6 | -152.825 | +0.42 | +9.14 | +13.24 |
| Cl7 | -153.144 | +0.74 | +10.14 | +14.03 |
| Cl8 | -151.754 | -0.65 | +6.47 | +9.09 |
| Cl9 | -151.713 | -0.69 | +6.06 | +9.01 |
| Cl10 | -152.461 | +0.05 | +6.46 | +10.29 |
| Cl11 | -152.012 | -0.39 | +8.18 | +10.92 |
| Cl12 | -152.055 | -0.35 | +6.43 | +8.79 |
| Cl13 | -151.914 | -0.49 | +6.34 | +8.92 |
| Cl14 | -151.430 | -0.98 | +5.14 | +7.81 |
| Cl15 | -152.040 | -0.37 | +5.67 | +9.28 |
| Cl16 | -151.620 | -0.79 | +5.47 | +7.86 |
| Cl17 | -153.031 | +0.62 | +9.29 | +13.32 |
| Cl18 | -152.949 | +0.54 | +8.95 | +12.66 |

The Madelung potentials are Ewald sums over point charges at the other nuclei. A higher one binds electrons more tightly, but it leaves out the atom's own charge and the shapes of its neighbours, so it need not follow small shifts. Their energy, E = ½ Σ qV, is -5.61 eV per atom with the Bader charges and -12.91 with the nominal ones.

## Thermal expansion and heat capacity of polymorph S5

The phonons here are calculated in the learned interatomic potential that was used for the structure search.

A harmonic crystal doesn't expand. A real one does because its frequencies change with strain, so that straining it can lower the phonons' free energy at the cost of some elastic energy. Two routes are taken. The first expands to first order about the static structure, which gives every direction. The second finds the least of the free energy over several volumes, which also gives the bulk modulus against temperature, but it keeps the static shape of the cell at each volume. Neither includes the change of frequency that the phonons' own amplitudes bring.

### Polymorph S5

The structure (P1, 33 atoms) was taken from DFT and relaxed again in the learned potential, since phonons need a structure at rest in the forces that are used. Its volume went from 26.309 to 26.623 Å³ per atom, a change of 1.2%, and the furthest that an atom moved within the cell was 0.093 Å. The conventional cell is then a = 6.626, b = 11.595 and c = 11.670 Å, with α = 91.3°, β = 96.4° and γ = 99.3°.

The force constants come from moving each of the 33 atoms of the primitive cell by ±0.02 Å along three axes, in a supercell of 1419 atoms whose shortest repeat is 36.4 Å. On a mesh of 12×6×6 wave vectors, which avoids Γ, the frequencies reach 18.34 THz and average 5.43 THz. The lowest is 0.11 THz, so none is imaginary.

The mesh's modes are spread as follows, per atom of the crystal. Each mode is divided among the elements by their shares of its kinetic energy.

| Frequency (THz) | All | Na | Si | Cl | Cu | Zn | Se |
| --- | --- | --- | --- | --- | --- | --- | --- |
| 0.00 to 0.61 | 0.0405 | 0.0026 | 0.0024 | 0.0237 | 0.0013 | 0.0038 | 0.0068 |
| 0.61 to 1.22 | 0.2343 | 0.0199 | 0.0113 | 0.1242 | 0.0108 | 0.0215 | 0.0466 |
| 1.22 to 1.83 | 0.3056 | 0.0331 | 0.0112 | 0.1748 | 0.0199 | 0.0267 | 0.0397 |
| 1.83 to 2.45 | 0.2974 | 0.0568 | 0.0081 | 0.1558 | 0.0197 | 0.0333 | 0.0237 |
| 2.45 to 3.06 | 0.2072 | 0.0564 | 0.0020 | 0.1045 | 0.0094 | 0.0285 | 0.0065 |
| 3.06 to 3.67 | 0.2166 | 0.0591 | 0.0023 | 0.1276 | 0.0031 | 0.0194 | 0.0051 |
| 3.67 to 4.28 | 0.2670 | 0.0440 | 0.0049 | 0.1827 | 0.0029 | 0.0207 | 0.0118 |
| 4.28 to 4.89 | 0.1592 | 0.0626 | 0.0013 | 0.0774 | 0.0004 | 0.0098 | 0.0077 |
| 4.89 to 5.50 | 0.1378 | 0.0324 | 0.0028 | 0.0716 | 0.0030 | 0.0080 | 0.0200 |
| 5.50 to 6.11 | 0.1850 | 0.0360 | 0.0116 | 0.1037 | 0.0043 | 0.0075 | 0.0219 |
| 6.11 to 6.72 | 0.2079 | 0.0425 | 0.0181 | 0.1113 | 0.0034 | 0.0067 | 0.0260 |
| 6.72 to 7.34 | 0.0748 | 0.0048 | 0.0035 | 0.0253 | 0.0009 | 0.0124 | 0.0279 |
| 7.34 to 7.95 | 0.0318 | 0.0004 | 0.0002 | 0.0141 | 0.0093 | 0.0046 | 0.0032 |
| 7.95 to 8.56 | 0.1197 | 0.0019 | 0.0002 | 0.0840 | 0.0003 | 0.0314 | 0.0019 |
| 8.56 to 9.17 | 0.1212 | 0.0014 | 0.0002 | 0.0894 | 0.0024 | 0.0269 | 0.0008 |
| 9.78 to 10.39 | 0.0303 | 0.0002 | 0.0000 | 0.0188 | 0.0000 | 0.0112 | 0.0001 |
| 10.39 to 11.00 | 0.0909 | 0.0001 | 0.0095 | 0.0639 | 0.0000 | 0.0001 | 0.0174 |
| 15.89 to 16.50 | 0.0884 | 0.0001 | 0.0600 | 0.0251 | 0.0000 | 0.0001 | 0.0031 |
| 16.50 to 17.12 | 0.0631 | 0.0001 | 0.0430 | 0.0185 | 0.0000 | 0.0001 | 0.0015 |
| 17.12 to 17.73 | 0.0391 | 0.0000 | 0.0262 | 0.0121 | 0.0000 | 0.0000 | 0.0007 |
| 17.73 to 18.34 | 0.0821 | 0.0000 | 0.0539 | 0.0278 | 0.0000 | 0.0000 | 0.0003 |

#### Heat capacity and entropy

With x = hν/kT, a mode adds k·x²eˣ/(eˣ − 1)² to the heat capacity, k[x/(eˣ − 1) − ln(1 − e⁻ˣ)] to the entropy, and hν/2 + kT ln(1 − e⁻ˣ) to the free energy. These are averaged over the mesh, and given per atom. The mean square frequency is 49.40 THz², which corresponds to a Debye temperature of (h/k)·√(5⟨ν²⟩/3) = 435 K.

| T (K) | Free energy (meV) | Energy (meV) | Entropy (k) | Cv (k) | Cv (J/(g K)) |
| --- | --- | --- | --- | --- | --- |
| 0 | 33.68 | 33.68 | 0.0000 | 0.0000 | 0.0000 |
| 30 | 33.34 | 34.35 | 0.3885 | 0.6558 | 0.1349 |
| 40 | 32.91 | 35.03 | 0.6133 | 0.9148 | 0.1882 |
| 50 | 32.29 | 35.92 | 0.8428 | 1.1455 | 0.2356 |
| 75 | 29.86 | 38.91 | 1.3992 | 1.6028 | 0.3297 |
| 100 | 26.29 | 42.72 | 1.9065 | 1.9204 | 0.3950 |
| 125 | 21.69 | 47.11 | 2.3604 | 2.1434 | 0.4409 |
| 150 | 16.16 | 51.91 | 2.7663 | 2.3057 | 0.4743 |
| 200 | 2.69 | 62.36 | 3.4619 | 2.5223 | 0.5188 |
| 250 | −13.51 | 73.53 | 4.0402 | 2.6557 | 0.5463 |
| 300 | −32.00 | 85.17 | 4.5326 | 2.7424 | 0.5641 |
| 350 | −52.47 | 97.12 | 4.9600 | 2.8012 | 0.5762 |
| 400 | −74.67 | 109.29 | 5.3370 | 2.8426 | 0.5847 |
| 450 | −98.41 | 121.60 | 5.6736 | 2.8726 | 0.5909 |
| 500 | −123.52 | 134.03 | 5.9775 | 2.8950 | 0.5955 |
| 600 | −177.38 | 159.12 | 6.5082 | 2.9253 | 0.6017 |
| 700 | −235.46 | 184.42 | 6.9607 | 2.9443 | 0.6056 |
| 800 | −297.18 | 209.85 | 7.3547 | 2.9570 | 0.6082 |
| 900 | −362.09 | 235.37 | 7.7035 | 2.9658 | 0.6100 |
| 1000 | −429.84 | 260.95 | 8.0164 | 2.9721 | 0.6114 |

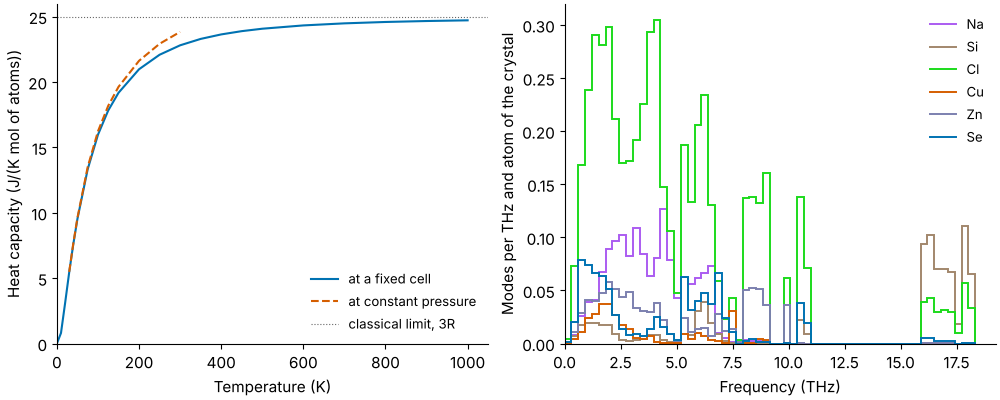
The lattice's heat capacity in S5 (left), and the density of the phonons from which it comes, divided among the elements by their shares of each mode's kinetic energy (right). The curve at constant pressure ends before the strain from warming passes 1.7% in the mean or 3% in one direction.

#### Stiffness

The cell was strained by ±0.6% in each of the six Voigt directions, with shears as engineering strains, and its atoms were relaxed each time. x, y and z are the Cartesian axes in which the conventional cell's unit vectors are a = (1.000, 0.002, 0.000), b = (−0.163, 0.987, 0.000), c = (−0.112, −0.042, 0.993). Stresses are in GPa, and positive in tension.

| Strain | xx | yy | zz | yz | xz | xy | Energy (meV/atom) | Largest shift (Å) |
| --- | --- | --- | --- | --- | --- | --- | --- | --- |
| +xx | 0.135 | 0.050 | 0.046 | 0.003 | −0.008 | −0.005 | 0.070 | 0.025 |
| −xx | −0.142 | −0.053 | −0.049 | −0.003 | 0.008 | 0.006 | 0.073 | 0.024 |
| +yy | 0.049 | 0.118 | 0.049 | −0.005 | −0.005 | 0.010 | 0.060 | 0.053 |
| −yy | −0.053 | −0.126 | −0.053 | 0.007 | 0.006 | −0.012 | 0.065 | 0.054 |
| +zz | 0.046 | 0.049 | 0.124 | 0.000 | 0.006 | 0.000 | 0.065 | 0.025 |
| −zz | −0.050 | −0.053 | −0.132 | 0.000 | −0.007 | 0.000 | 0.068 | 0.026 |
| +yz | 0.002 | −0.007 | −0.001 | 0.031 | 0.000 | −0.001 | 0.018 | 0.017 |
| −yz | −0.003 | 0.006 | 0.000 | −0.031 | 0.000 | 0.001 | 0.018 | 0.017 |
| +xz | −0.009 | −0.006 | 0.005 | 0.000 | 0.039 | 0.002 | 0.022 | 0.020 |
| −xz | 0.007 | 0.005 | −0.007 | 0.000 | −0.039 | −0.002 | 0.022 | 0.020 |
| +xy | −0.006 | 0.011 | −0.001 | −0.001 | 0.002 | 0.016 | 0.010 | 0.033 |
| −xy | 0.005 | −0.011 | 0.000 | 0.001 | −0.002 | −0.014 | 0.010 | 0.033 |

Each column of the stiffness is the difference between two such stresses over 0.012. So C₁₁ = (0.135 − (−0.142))/0.012 = 23.1 GPa. Making the matrix symmetric and giving it the relaxed structure's symmetry changes no entry by more than 0.1 GPa.

| C (GPa) | xx | yy | zz | yz | xz | xy |
| --- | --- | --- | --- | --- | --- | --- |
| xx | 23.1 | 8.5 | 8.0 | 0.5 | −1.4 | −0.9 |
| yy | 8.5 | 20.4 | 8.5 | −1.0 | −0.9 | 1.9 |
| zz | 8.0 | 8.5 | 21.3 | 0.0 | 1.0 | 0.0 |
| yz | 0.5 | −1.0 | 0.0 | 5.2 | 0.0 | −0.1 |
| xz | −1.4 | −0.9 | 1.0 | 0.0 | 6.5 | 0.3 |
| xy | −0.9 | 1.9 | 0.0 | −0.1 | 0.3 | 2.5 |

Its least eigenvalue is 2.1 GPa, so it resists every strain. Its inverse is the compliance S, and one over the sum of S's upper left nine entries is the static bulk modulus under even pressure, 12.6 GPa.

#### Grüneisen parameters

The force constants were calculated again in each of the twelve strained cells. A mode with eigenvector e and angular frequency ω then has γᵢ = −⟨e|∂D/∂εᵢ|e⟩/(2ω²) = −∂ln ω/∂εᵢ, where D is the dynamical matrix, and its volume parameter is the mean of γ along x, y and z. The optical modes at Γ are these. Modes within 0.005 THz share their mean. No separate long-range electric term is added to the phonons, so the splitting of longitudinal from transverse optical modes is missing at Γ and rough near it.

| Mode | THz | Mostly | γ xx | γ yy | γ zz | γ volume |
| --- | --- | --- | --- | --- | --- | --- |
| 4 | 0.65 | Cl 75% | 1.32 | 2.61 | −0.36 | 1.19 |
| 5 | 0.81 | Cl 41% | 1.38 | 6.25 | 3.31 | 3.65 |
| 6 | 0.87 | Cl 45% | 0.23 | 4.80 | 0.67 | 1.90 |
| 7 | 0.93 | Cl 60% | 4.28 | 3.10 | 2.41 | 3.26 |
| 8 | 0.94 | Cl 59% | 0.57 | 2.01 | −0.74 | 0.61 |
| 9 | 1.07 | Cl 57% | 1.17 | 2.12 | 1.59 | 1.63 |
| 10 | 1.17 | Cl 62% | 0.55 | 3.15 | 2.47 | 2.06 |
| 11 | 1.27 | Cl 68% | 1.96 | 2.73 | 1.78 | 2.16 |
| 12 | 1.37 | Cl 69% | 2.68 | 3.36 | 2.06 | 2.70 |
| 13 | 1.43 | Cl 58% | 1.65 | 3.23 | 2.20 | 2.36 |
| 14 | 1.47 | Cl 66% | 1.41 | 2.41 | 1.60 | 1.81 |
| 15 | 1.50 | Cl 51% | 0.86 | 2.52 | 1.39 | 1.59 |
| 16 | 1.54 | Cl 57% | 1.20 | 2.36 | 2.54 | 2.03 |
| 17 | 1.68 | Cl 50% | 1.33 | 3.54 | 1.28 | 2.05 |
| 18 | 1.72 | Cl 48% | 1.11 | 1.39 | 1.26 | 1.26 |
| 19 | 1.75 | Cl 49% | 1.06 | 0.26 | 1.88 | 1.07 |
| 20 | 1.89 | Cl 67% | 1.22 | 2.74 | 1.36 | 1.77 |
| 21 | 1.95 | Cl 57% | 1.38 | 3.10 | 2.40 | 2.29 |
| 22 | 2.00 | Cl 57% | 1.88 | 1.78 | 2.21 | 1.95 |
| 23 | 2.02 | Cl 50% | 2.26 | 2.24 | 2.57 | 2.36 |
| 24 | 2.08 | Cl 60% | 1.74 | 2.63 | 2.21 | 2.19 |
| 25 | 2.09 | Cl 38% | 0.82 | 1.84 | 1.51 | 1.39 |
| 26 | 2.19 | Cl 53% | 1.50 | 1.37 | 1.54 | 1.47 |
| 27 | 2.27 | Cl 48% | 0.55 | 1.47 | 1.82 | 1.28 |
| 28 | 2.36 | Na 34% | 1.26 | 1.68 | 1.36 | 1.43 |
| 29 | 2.40 | Cl 55% | 1.31 | 1.17 | 2.20 | 1.56 |
| 30 | 2.51 | Cl 66% | 1.30 | 1.58 | 1.13 | 1.34 |
| 31 | 2.56 | Cl 40% | 0.57 | 0.73 | 1.05 | 0.79 |
| 32 | 2.65 | Cl 55% | 0.31 | 1.30 | 2.07 | 1.23 |
| 33 | 2.77 | Cl 58% | 1.10 | 1.62 | 1.27 | 1.33 |
| 34 | 2.90 | Cl 58% | 1.08 | 0.76 | 2.37 | 1.41 |
| 35 | 2.99 | Cl 60% | 0.73 | 1.10 | 0.77 | 0.87 |
| 36 | 3.09 | Cl 40% | −0.05 | 0.61 | 1.76 | 0.77 |
| 37 | 3.13 | Cl 48% | 1.20 | 1.30 | 2.68 | 1.73 |
| 38 | 3.22 | Na 51% | 0.18 | 0.96 | 1.97 | 1.04 |
| 39 | 3.31 | Cl 57% | 0.65 | 0.91 | 1.37 | 0.98 |
| 40 | 3.43 | Cl 63% | 0.12 | 1.00 | 1.81 | 0.98 |
| 41 | 3.49 | Cl 66% | 0.94 | 0.59 | 1.06 | 0.86 |
| 42 | 3.54 | Cl 62% | 0.48 | 0.75 | 0.95 | 0.73 |
| 43 | 3.63 | Cl 68% | 0.83 | 1.87 | 1.45 | 1.38 |
| 44 | 3.70 | Cl 71% | 0.44 | 1.00 | 0.97 | 0.80 |
| 45 | 3.70 | Cl 77% | 0.18 | 0.68 | 0.57 | 0.48 |
| 46 | 3.76 | Cl 71% | 0.45 | 0.65 | 0.83 | 0.64 |
| 47 | 3.93 | Cl 58% | 0.58 | 0.56 | 1.12 | 0.75 |
| 48 | 4.01 | Cl 74% | 0.49 | 1.00 | 0.48 | 0.66 |
| 49 | 4.02 | Cl 63% | 1.12 | 1.11 | 1.19 | 1.14 |
| 50 | 4.11 | Cl 55% | 1.20 | 0.56 | 1.01 | 0.92 |
| 51 | 4.17 | Cl 75% | 0.24 | 0.88 | 0.43 | 0.52 |
| 52 | 4.21 | Cl 63% | 0.96 | 1.32 | 1.41 | 1.23 |
| 53 | 4.37 | Cl 50% | 1.12 | 1.14 | 1.46 | 1.24 |
| 54 | 4.40 | Na 49% | 2.12 | 0.42 | 2.81 | 1.78 |
| 55 | 4.55 | Na 44% | 0.82 | 1.25 | 1.66 | 1.24 |
| 56 | 4.75 | Cl 62% | 1.50 | 0.77 | 1.41 | 1.23 |
| 57 | 4.77 | Cl 63% | 0.91 | 1.41 | 1.01 | 1.11 |
| 58 | 4.87 | Na 55% | −0.49 | 2.35 | 0.59 | 0.82 |
| 59 | 5.20 | Cl 47% | 1.07 | 2.00 | 0.71 | 1.26 |
| 60 | 5.30 | Cl 49% | 0.79 | 0.34 | 0.74 | 0.62 |
| 61 | 5.41 | Cl 52% | 1.38 | 1.56 | 0.87 | 1.27 |
| 62 | 5.50 | Cl 52% | 1.52 | 0.42 | 1.19 | 1.04 |
| 63 | 5.54 | Cl 58% | 0.28 | 0.47 | 0.28 | 0.34 |
| 64 | 5.75 | Cl 57% | 0.25 | 0.40 | 0.65 | 0.43 |
| 65 | 5.79 | Cl 66% | 0.33 | 0.50 | 0.43 | 0.42 |
| 66 | 5.93 | Cl 47% | 1.28 | 0.00 | 0.84 | 0.71 |
| 67 | 6.00 | Cl 64% | 0.12 | 0.31 | 0.14 | 0.19 |
| 68 | 6.08 | Cl 44% | 0.87 | 0.03 | 0.50 | 0.47 |
| 69 | 6.15 | Cl 63% | 0.32 | 0.16 | 0.43 | 0.30 |
| 70 | 6.23 | Cl 72% | 0.27 | 0.08 | 0.44 | 0.27 |
| 71 | 6.31 | Na 45% | 1.42 | −0.20 | 0.40 | 0.54 |
| 72 | 6.39 | Cl 57% | 0.49 | 0.44 | 0.19 | 0.37 |
| 73 | 6.45 | Cl 64% | 0.44 | 0.28 | 0.34 | 0.35 |
| 74 | 6.48 | Na 47% | 0.96 | 0.23 | 0.90 | 0.70 |
| 75 | 6.77 | Cl 36% | 0.31 | 0.21 | 0.65 | 0.39 |
| 76 | 6.87 | Se 41% | 0.33 | 0.35 | 0.34 | 0.34 |
| 77 | 7.02 | Se 38% | 0.32 | 0.29 | 0.42 | 0.34 |
| 78 | 7.37 | Cl 44% | 1.09 | 0.50 | 0.52 | 0.71 |
| 79 | 8.03 | Cl 75% | 0.88 | 0.38 | 0.37 | 0.54 |
| 80 | 8.09 | Cl 70% | 0.97 | 0.34 | 0.34 | 0.55 |
| 81 | 8.37 | Cl 65% | 0.55 | 0.77 | 0.28 | 0.53 |
| 82 | 8.48 | Cl 66% | 0.30 | 0.48 | 0.41 | 0.39 |
| 83 | 8.63 | Cl 69% | 0.73 | 0.47 | 0.45 | 0.55 |
| 84 | 8.71 | Cl 71% | 0.86 | 0.29 | 0.35 | 0.50 |
| 85 | 8.95 | Cl 75% | 0.72 | 0.61 | 0.26 | 0.53 |
| 86 | 8.99 | Cl 84% | 0.71 | 0.55 | 0.16 | 0.48 |
| 87 | 9.79 | Cl 63% | 0.91 | 0.64 | 0.38 | 0.64 |
| 88 | 10.50 | Cl 69% | 0.14 | 0.18 | 0.07 | 0.13 |
| 89 | 10.65 | Cl 71% | 0.09 | 0.18 | 0.12 | 0.13 |
| 90 | 10.75 | Cl 72% | 0.16 | 0.08 | 0.20 | 0.15 |
| 91 | 15.94 | Si 67% | −0.07 | 0.13 | 0.27 | 0.11 |
| 92 | 16.30 | Si 69% | 0.15 | 0.09 | 0.01 | 0.08 |
| 93 | 16.40 | Si 68% | 0.08 | 0.19 | 0.00 | 0.09 |
| 94 | 16.69 | Si 66% | −0.14 | 0.03 | 0.01 | −0.03 |
| 95 | 16.85 | Si 69% | 0.00 | 0.11 | 0.11 | 0.07 |
| 96 | 17.10 | Si 68% | 0.19 | −0.21 | 0.17 | 0.05 |
| 97 | 17.61 | Si 65% | 0.05 | 0.12 | 0.13 | 0.10 |
| 98 | 17.80 | Si 66% | 0.11 | 0.09 | 0.15 | 0.12 |
| 99 | 18.23 | Si 66% | 0.07 | 0.16 | 0.11 | 0.11 |

Over the whole mesh, with the branches numbered by frequency at each wave vector:

| Branch | Range (THz) | Mean γ | Its standard deviation | Heat capacity at 300 K (k) | Mostly |
| --- | --- | --- | --- | --- | --- |
| 1 | 0.11 to 0.72 | 1.03 | 1.02 | 0.999 | Cl 64% |
| 2 | 0.18 to 0.79 | 2.31 | 0.53 | 0.999 | Cl 48% |
| 3 | 0.31 to 0.88 | 2.14 | 0.55 | 0.999 | Cl 53% |
| 4 | 0.64 to 0.99 | 2.26 | 0.60 | 0.999 | Cl 50% |
| 5 | 0.75 to 1.04 | 2.05 | 0.52 | 0.998 | Cl 52% |
| 6 | 0.83 to 1.11 | 2.05 | 0.48 | 0.998 | Cl 51% |
| 7 | 0.90 to 1.16 | 1.79 | 0.48 | 0.998 | Cl 52% |
| 8 | 0.94 to 1.23 | 1.95 | 0.43 | 0.997 | Cl 55% |
| 9 | 1.06 to 1.27 | 1.84 | 0.45 | 0.997 | Cl 59% |
| 10 | 1.12 to 1.36 | 2.14 | 0.24 | 0.997 | Cl 60% |
| 11 | 1.21 to 1.41 | 2.03 | 0.30 | 0.996 | Cl 61% |
| 12 | 1.28 to 1.49 | 2.04 | 0.24 | 0.996 | Cl 61% |
| 13 | 1.34 to 1.54 | 2.06 | 0.27 | 0.996 | Cl 58% |
| 14 | 1.42 to 1.59 | 1.99 | 0.29 | 0.995 | Cl 59% |
| 15 | 1.48 to 1.63 | 1.83 | 0.28 | 0.995 | Cl 56% |
| 16 | 1.54 to 1.67 | 1.89 | 0.25 | 0.994 | Cl 57% |
| 17 | 1.60 to 1.73 | 1.63 | 0.31 | 0.994 | Cl 53% |
| 18 | 1.68 to 1.78 | 1.73 | 0.28 | 0.994 | Cl 54% |
| 19 | 1.74 to 1.84 | 1.77 | 0.34 | 0.993 | Cl 54% |
| 20 | 1.81 to 1.93 | 1.89 | 0.24 | 0.993 | Cl 57% |
| 21 | 1.85 to 1.98 | 1.90 | 0.28 | 0.992 | Cl 57% |
| 22 | 1.90 to 2.03 | 1.87 | 0.24 | 0.992 | Cl 57% |
| 23 | 1.98 to 2.06 | 1.68 | 0.22 | 0.991 | Cl 54% |
| 24 | 2.05 to 2.11 | 1.54 | 0.25 | 0.991 | Cl 50% |
| 25 | 2.09 to 2.22 | 1.42 | 0.20 | 0.990 | Cl 49% |
| 26 | 2.15 to 2.25 | 1.48 | 0.21 | 0.990 | Cl 51% |
| 27 | 2.20 to 2.33 | 1.49 | 0.21 | 0.989 | Cl 50% |
| 28 | 2.29 to 2.39 | 1.33 | 0.24 | 0.988 | Cl 50% |
| 29 | 2.35 to 2.46 | 1.37 | 0.17 | 0.988 | Cl 49% |
| 30 | 2.44 to 2.57 | 1.22 | 0.19 | 0.987 | Cl 49% |
| 31 | 2.53 to 2.64 | 1.18 | 0.38 | 0.986 | Cl 43% |
| 32 | 2.59 to 2.72 | 1.28 | 0.19 | 0.985 | Cl 52% |
| 33 | 2.67 to 2.79 | 1.17 | 0.18 | 0.984 | Cl 54% |
| 34 | 2.74 to 2.90 | 1.28 | 0.22 | 0.983 | Cl 53% |
| 35 | 2.82 to 2.99 | 1.25 | 0.16 | 0.982 | Cl 49% |
| 36 | 2.96 to 3.11 | 1.26 | 0.26 | 0.981 | Cl 53% |
| 37 | 3.13 to 3.21 | 1.07 | 0.22 | 0.979 | Cl 55% |
| 38 | 3.16 to 3.32 | 1.06 | 0.20 | 0.978 | Cl 54% |
| 39 | 3.24 to 3.39 | 0.91 | 0.19 | 0.977 | Cl 56% |
| 40 | 3.30 to 3.45 | 0.87 | 0.17 | 0.976 | Cl 59% |
| 41 | 3.37 to 3.52 | 0.91 | 0.13 | 0.975 | Cl 62% |
| 42 | 3.49 to 3.63 | 1.03 | 0.19 | 0.974 | Cl 63% |
| 43 | 3.53 to 3.68 | 1.02 | 0.14 | 0.973 | Cl 66% |
| 44 | 3.66 to 3.73 | 0.83 | 0.13 | 0.971 | Cl 73% |
| 45 | 3.72 to 3.81 | 0.83 | 0.10 | 0.970 | Cl 74% |
| 46 | 3.76 to 3.90 | 0.80 | 0.14 | 0.969 | Cl 70% |
| 47 | 3.88 to 3.97 | 0.81 | 0.13 | 0.968 | Cl 66% |
| 48 | 3.96 to 4.05 | 0.88 | 0.18 | 0.967 | Cl 64% |
| 49 | 4.01 to 4.10 | 0.82 | 0.12 | 0.966 | Cl 66% |
| 50 | 4.08 to 4.16 | 0.82 | 0.11 | 0.964 | Cl 70% |
| 51 | 4.11 to 4.23 | 0.86 | 0.15 | 0.964 | Cl 68% |
| 52 | 4.20 to 4.33 | 1.10 | 0.11 | 0.962 | Cl 63% |
| 53 | 4.34 to 4.43 | 1.38 | 0.21 | 0.960 | Cl 47% |
| 54 | 4.41 to 4.53 | 1.31 | 0.22 | 0.959 | Cl 45% |
| 55 | 4.50 to 4.60 | 1.32 | 0.20 | 0.957 | Cl 45% |
| 56 | 4.58 to 4.76 | 1.22 | 0.13 | 0.954 | Cl 55% |
| 57 | 4.74 to 4.84 | 0.92 | 0.15 | 0.953 | Cl 49% |
| 58 | 4.88 to 5.13 | 0.94 | 0.16 | 0.948 | Cl 49% |
| 59 | 5.20 to 5.27 | 1.16 | 0.09 | 0.943 | Cl 52% |
| 60 | 5.29 to 5.35 | 0.58 | 0.06 | 0.942 | Cl 52% |
| 61 | 5.33 to 5.48 | 0.84 | 0.35 | 0.940 | Cl 53% |
| 62 | 5.47 to 5.53 | 0.93 | 0.18 | 0.938 | Cl 55% |
| 63 | 5.52 to 5.61 | 0.97 | 0.26 | 0.937 | Cl 52% |
| 64 | 5.72 to 5.79 | 0.49 | 0.05 | 0.933 | Cl 58% |
| 65 | 5.79 to 5.87 | 0.49 | 0.04 | 0.930 | Cl 63% |
| 66 | 5.87 to 5.96 | 0.66 | 0.07 | 0.929 | Cl 47% |
| 67 | 5.98 to 6.04 | 0.20 | 0.03 | 0.926 | Cl 64% |
| 68 | 6.06 to 6.17 | 0.39 | 0.05 | 0.924 | Cl 52% |
| 69 | 6.13 to 6.20 | 0.33 | 0.03 | 0.923 | Cl 60% |
| 70 | 6.21 to 6.26 | 0.28 | 0.04 | 0.921 | Cl 70% |
| 71 | 6.29 to 6.40 | 0.56 | 0.05 | 0.918 | Cl 44% |
| 72 | 6.39 to 6.43 | 0.40 | 0.05 | 0.917 | Cl 55% |
| 73 | 6.44 to 6.50 | 0.40 | 0.06 | 0.915 | Cl 60% |
| 74 | 6.48 to 6.58 | 0.61 | 0.06 | 0.914 | Na 49% |
| 75 | 6.67 to 6.78 | 0.38 | 0.02 | 0.909 | Cl 40% |
| 76 | 6.87 to 6.97 | 0.35 | 0.02 | 0.904 | Se 41% |
| 77 | 7.01 to 7.07 | 0.34 | 0.03 | 0.901 | Se 36% |
| 78 | 7.37 to 7.47 | 0.71 | 0.01 | 0.890 | Cl 43% |
| 79 | 7.94 to 8.06 | 0.55 | 0.01 | 0.874 | Cl 71% |
| 80 | 8.07 to 8.24 | 0.53 | 0.02 | 0.869 | Cl 70% |
| 81 | 8.27 to 8.42 | 0.51 | 0.02 | 0.864 | Cl 69% |
| 82 | 8.48 to 8.55 | 0.41 | 0.02 | 0.859 | Cl 70% |
| 83 | 8.60 to 8.69 | 0.54 | 0.02 | 0.855 | Cl 69% |
| 84 | 8.71 to 8.91 | 0.49 | 0.01 | 0.851 | Cl 69% |
| 85 | 8.95 to 9.01 | 0.46 | 0.02 | 0.845 | Cl 76% |
| 86 | 8.99 to 9.15 | 0.50 | 0.02 | 0.843 | Cl 81% |
| 87 | 9.79 to 10.08 | 0.60 | 0.03 | 0.813 | Cl 62% |
| 88 | 10.48 to 10.51 | 0.12 | 0.00 | 0.795 | Cl 69% |
| 89 | 10.63 to 10.66 | 0.12 | 0.00 | 0.790 | Cl 71% |
| 90 | 10.72 to 10.76 | 0.14 | 0.01 | 0.787 | Cl 72% |
| 91 | 15.92 to 16.07 | 0.12 | 0.01 | 0.596 | Si 68% |
| 92 | 16.14 to 16.34 | 0.07 | 0.01 | 0.587 | Si 69% |
| 93 | 16.39 to 16.59 | 0.08 | 0.01 | 0.579 | Si 67% |
| 94 | 16.70 to 16.84 | 0.04 | 0.03 | 0.567 | Si 69% |
| 95 | 16.85 to 17.12 | 0.05 | 0.02 | 0.558 | Si 68% |
| 96 | 17.11 to 17.29 | 0.06 | 0.01 | 0.552 | Si 68% |
| 97 | 17.62 to 17.84 | 0.10 | 0.01 | 0.532 | Si 65% |
| 98 | 17.79 to 17.96 | 0.12 | 0.01 | 0.527 | Si 66% |
| 99 | 18.23 to 18.34 | 0.12 | 0.01 | 0.513 | Si 66% |

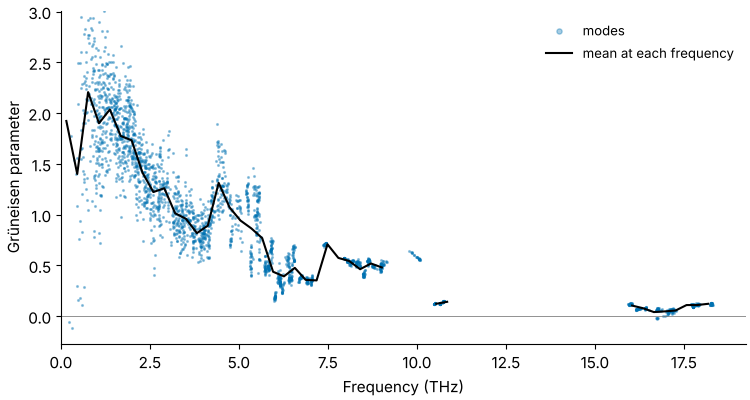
The volume Grüneisen parameters of 2,500 modes of S5 picked at random from the mesh, of which 12 lie outside the plot. A positive one softens as the crystal swells. Modes with a negative one hold 0.3% of the heat capacity at 300 K.

#### Expansion to first order

Warming at a fixed cell builds up a thermal pressure, positive in compression, whose slope with temperature is Σ c·γᵢ/V over the modes, where c is a mode's heat capacity. Letting the cell yield turns that into α = S·Σ c·γ/V. At 300 K, Cv = 2.7424 k per atom and V = 26.623 Å³ per atom, so Cv/V = 1.4222 MPa/K.

| Direction | γ, weighted by heat capacity | Thermal pressure's slope (MPa/K) | α (10⁻⁶/K) |
| --- | --- | --- | --- |
| xx | 0.906 | 1.288 | 11.53 |
| yy | 1.248 | 1.775 | 77.19 |
| zz | 1.049 | 1.491 | 34.70 |
| yz | 0.001 | 0.002 | 12.58 |
| xz | −0.044 | −0.063 | 3.14 |
| xy | −0.074 | −0.106 | −93.88 |

The first three add up to a volume coefficient of 123.4×10⁻⁶/K, and the shears are engineering strains. The tensor's principal values are −13.3, 34.7, 102.0×10⁻⁶/K. Zero-point motion alone swells the static cell by 0.92% in volume. The heat capacity at constant pressure adds T·V·α·C·α, which is 0.1234 k per atom at 300 K.

| T (K) | γ = αBV/Cv | α along a (10⁻⁶/K) | along b | along c | α volume | Volume over the static one (%) | Cp (J/(K mol of atoms)) |
| --- | --- | --- | --- | --- | --- | --- | --- |
| 30 | 1.877 | −4.42 | 67.51 | 1.62 | 50.61 | 0.987 | 5.482 |
| 40 | 1.728 | −3.31 | 76.07 | 6.90 | 64.99 | 1.045 | 7.661 |
| 50 | 1.613 | −1.86 | 80.68 | 11.66 | 75.96 | 1.116 | 9.608 |
| 75 | 1.427 | 1.85 | 85.49 | 20.16 | 93.99 | 1.330 | 13.495 |
| 100 | 1.321 | 4.78 | 87.26 | 25.00 | 104.31 | 1.579 | 16.228 |
| 125 | 1.255 | 6.83 | 88.23 | 27.84 | 110.62 | 1.849 | 18.179 |
| 150 | 1.210 | 8.24 | 88.87 | 29.60 | 114.70 | 2.131 | 19.625 |
| 200 | 1.152 | 9.91 | 89.71 | 31.57 | 119.43 | 2.717 | 21.619 |
| 250 | 1.117 | 10.80 | 90.22 | 32.59 | 121.94 | 3.321 | 22.918 |
| 300 | 1.095 | 11.31 | 90.55 | 33.18 | 123.42 | 3.935 | 23.828 |

Under 30 K the mesh is too coarse for the few modes that count. By 350 K the strain from warming has passed 1.7% in the mean or 3% in one direction, and a theory of first order gives no value.

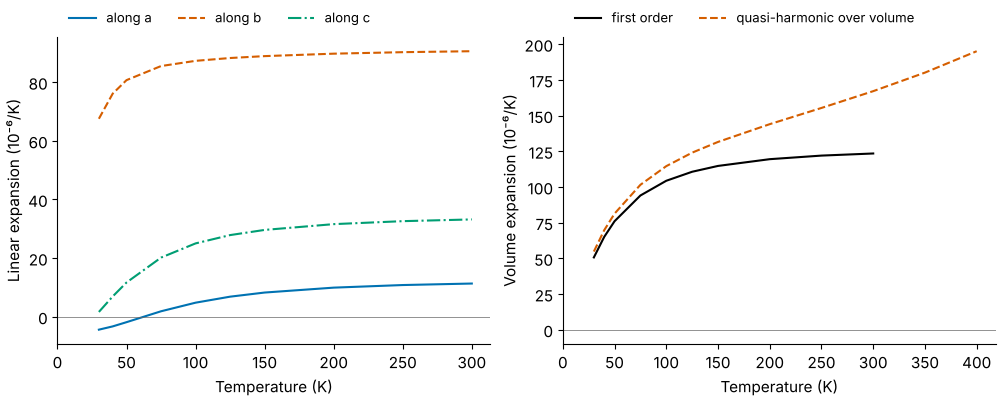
The coefficients of thermal expansion of S5, along the conventional cell's axes to first order (left) and of its volume (right). The first-order curves end before the strain from warming passes 1.7% in the mean or 3% in one direction. The quasi-harmonic curve ends where its least free energy leaves the volumes in the fit, or at 1,000 K.

#### The quasi-harmonic approximation over volume

At each of these volumes the cell's shape and the atoms were relaxed in the static potential, and the phonons were calculated again. Energies are in meV per atom, the static one being measured from the static minimum.

| Change (%) | Volume (Å³/atom) | Static energy | Static pressure (GPa) | Lowest mode (THz) | Mean (THz) | Phonons' free energy at 0 K | 300 K | 600 K | 900 K | In the fit |
| --- | --- | --- | --- | --- | --- | --- | --- | --- | --- | --- |
| −3.5 | 25.692 | 1.42 | 0.515 | 0.11 | 5.545 | 34.40 | −29.14 | −171.79 | −353.74 | yes |
| −2.0 | 26.091 | 0.45 | 0.276 | 0.12 | 5.494 | 34.08 | −30.36 | −174.17 | −357.30 | yes |
| −1.0 | 26.357 | 0.11 | 0.132 | 0.11 | 5.462 | 33.88 | −31.18 | −175.77 | −359.68 | yes |
| 0.0 | 26.623 | 0.00 | 0.000 | 0.12 | 5.430 | 33.68 | −32.00 | −177.38 | −362.09 | yes |
| 1.0 | 26.890 | 0.10 | −0.121 | 0.11 | 5.399 | 33.50 | −32.81 | −178.96 | −364.45 | yes |
| 2.0 | 27.156 | 0.39 | −0.230 | 0.10 | 5.371 | 33.32 | −33.62 | −180.55 | −366.83 | yes |
| 3.5 | 27.555 | 1.16 | −0.376 | 0.10 | 5.331 | 33.07 | −34.80 | −182.87 | −370.29 | yes |
| 5.0 | 27.955 | 2.25 | −0.500 | 0.08 | 5.295 | 32.85 | −35.93 | −185.08 | −373.59 | yes |
| 7.0 | 28.487 | 4.14 | −0.631 | 0.05 | 5.253 | 32.59 | −37.48 | −188.13 | −378.14 | yes |
| 9.5 | 29.153 | 6.88 | −0.690 | 0.05 | 5.244 | 32.53 | −38.11 | −189.37 | −379.99 | no |

Modes that are imaginary or under 0.1 THz are left out of the sums, and take their entropy with them. So the fit uses the longest run of volumes round the static one in which a real lowest mode keeps a third of its frequency, the share that is left out changes by under 0.05%, the cell relaxed, and the results lie on smooth curves.

The static energy is fitted by a third-order Birch–Murnaghan curve, which gives the calculated pressures within 0.01 GPa, and the phonons' free energy by a parabola, which misses it at 300 K by at most 0.019 meV per atom. Their sum F is least at the equilibrium volume. There B = V·∂²F/∂V², α = (∂s/∂V)/B with s the entropy, and Cp = Cv + T·V·B·α².

| T (K) | Volume (Å³/atom) | B (GPa) | α volume (10⁻⁶/K) | The same to first order | Cp (J/(K mol of atoms)) |
| --- | --- | --- | --- | --- | --- |
| 0 | 26.8621 | 12.2 | 0.0 | 0.0 | 0.000 |
| 50 | 26.9180 | 11.9 | 81.3 | 76.0 | 9.693 |
| 75 | 26.9802 | 11.6 | 101.5 | 94.0 | 13.577 |
| 100 | 27.0536 | 11.3 | 114.6 | 104.3 | 16.307 |
| 125 | 27.1347 | 11.0 | 124.0 | 110.6 | 18.258 |
| 150 | 27.2213 | 10.7 | 131.5 | 114.7 | 19.711 |
| 200 | 27.4100 | 10.1 | 144.0 | 119.4 | 21.736 |
| 250 | 27.6155 | 9.5 | 155.3 | 121.9 | 23.095 |
| 300 | 27.8391 | 8.9 | 167.1 | 123.4 | 24.099 |
| 350 | 28.0816 | 8.2 | 180.1 | none | 24.914 |
| 400 | 28.3458 | 7.6 | 195.1 | none | 25.637 |

By 450 K the least free energy has left the volumes in the fit, and no value is given.

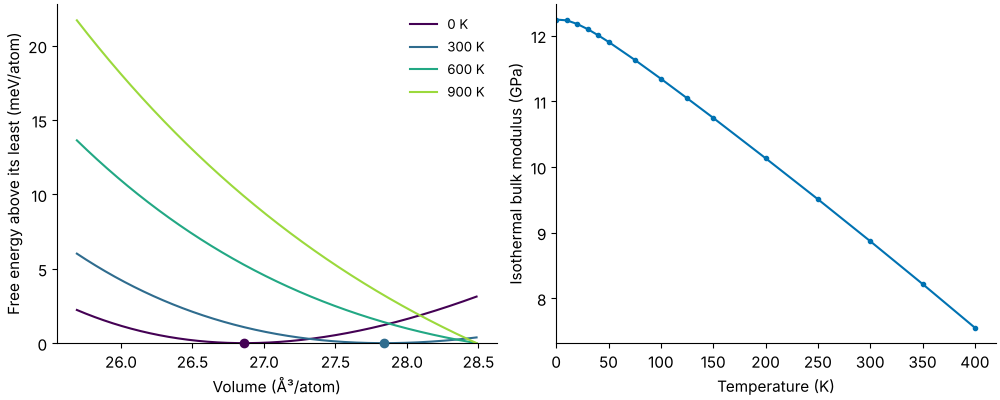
The fitted quasi-harmonic free energy of S5 against volume, each curve measured from its own lowest value, with a dot on each minimum that lies inside the range (left). The bulk modulus is the curvature at the minimum (right).

#### Error bars

The first-order calculation was repeated with a supercell of 693 atoms, a mesh of 8×4×4 and strains of ±1.0%. Its lowest mode is 0.11 THz. At 300 K the two runs give the following.

| Run | α along a (10⁻⁶/K) | along b | along c | α volume | γ = αBV/Cv | Static B (GPa) | Cp (J/(K mol of atoms)) | Entropy (J/(K mol of atoms)) |
| --- | --- | --- | --- | --- | --- | --- | --- | --- |
| Main | 11.31 | 90.55 | 33.18 | 123.42 | 1.09 | 12.62 | 23.83 | 37.69 |
| Repeated | 10.42 | 94.78 | 32.03 | 123.49 | 1.10 | 12.63 | 23.85 | 37.70 |

The fit over volume was repeated without an outer volume.

| Fit | B (GPa) | α volume (10⁻⁶/K) |
| --- | --- | --- |
| All volumes | 8.87 | 167.09 |
| Without the smallest | 8.93 | 165.50 |
| Without the largest | 9.05 | 163.17 |

| Value | Source | Arithmetic | Change |
| --- | --- | --- | --- |
| Volume expansion, first order (10⁻⁶/K) | supercell, mesh and strain | 123.49 − 123.42 | 0.07 |
| Volume expansion, first order (10⁻⁶/K) | the two theories | 167.09 − 123.42 | 43.67 |
| Volume expansion, quasi-harmonic over volume (10⁻⁶/K) | the two theories | 123.42 − 167.09 | −43.67 |
| Volume expansion, quasi-harmonic over volume (10⁻⁶/K) | the fit's range | 163.17 − 167.09 | −3.92 |
| Grüneisen parameter, αBV/Cv | supercell, mesh and strain | 1.10 − 1.09 | 0.01 |
| Grüneisen parameter, αBV/Cv | the two theories | 43.67 × 0.0089, which is BV/Cv in 10⁶ K | 0.39 |
| Cp (J/(K mol of atoms)) | supercell, mesh and strain | 23.85 − 23.83 | 0.02 |
| Cp (J/(K mol of atoms)) | the expansion's bar | 2 × 43.67/150.03 × 1.03, which is Cp − Cv; 150.03 is the sum of the principal expansions without their signs | 0.60 |
| Vibrational entropy (J/(K mol of atoms)) | supercell, mesh and strain | 37.70 − 37.69 | 0.01 |
| Static bulk modulus (GPa) | supercell, mesh and strain | 12.63 − 12.62 | 0.01 |
| Bulk modulus, quasi-harmonic over volume (GPa) | the fit's range | 9.05 − 8.87 | 0.18 |

A value's bar is the root of the sum of the squares of its changes, and at least one in the last place that is printed.

### The polymorph's values

| At 300 K | Value | Error bar | The bar covers |
| --- | --- | --- | --- |
| Volume expansion, first order (10⁻⁶/K) | 123.4 | ±43.7 | supercell, mesh and strain; the two theories |
| Volume expansion, quasi-harmonic over volume (10⁻⁶/K) | 167.1 | ±43.8 | the two theories; the fit's range |
| Grüneisen parameter, αBV/Cv | 1.09 | ±0.39 | supercell, mesh and strain; the two theories |
| Cp (J/(K mol of atoms)) | 23.83 | ±0.60 | supercell, mesh and strain; the expansion's bar |
| Vibrational entropy (J/(K mol of atoms)) | 37.69 | ±0.01 | supercell, mesh and strain |
| Static bulk modulus (GPa) | 12.6 | ±0.1 | supercell, mesh and strain |
| Bulk modulus, quasi-harmonic over volume (GPa) | 8.9 | ±0.2 | the fit's range |
| Cp (J/(g K)) | 0.589 | ±0.015 | supercell, mesh and strain; the expansion's bar |
| Debye temperature of the hot limit, from the mean square frequency (K) | 435 | not calculated | nothing |

The linear expansion of S5 at 300 K, to first order and in 10⁻⁶/K, is:

| Run | Along a | Along b | Along c | Least principal value | Middle | Greatest |
| --- | --- | --- | --- | --- | --- | --- |
| Main | 11.3 | 90.6 | 33.2 | −13.3 | 34.7 | 102.0 |
| Repeated with other settings | 10.4 | 94.8 | 32.0 | −19.1 | 33.8 | 108.8 |

As a test, six supercells were drawn from the harmonic phonons' own distribution of displacements, with zero-point motion. This is the rms force that the harmonic constants miss in them, as a share of the whole, at the first of 100, 300 and 600 K where it passes 40%. The test's supercell is smaller than the phonons', and has harmonic constants of its own. A large share need not shift an element's mean frequency much.

| T (K) | All atoms of S5 | Na | Si | Cl | Cu | Zn | Se |
| --- | --- | --- | --- | --- | --- | --- | --- |
| 300 | 45% | 52% | 32% | 54% | 38% | 34% | 38% |

No bar covers anharmonicity beyond the quasi-harmonic level or the functional's error. In S5 45% of the rms force at 300 K isn't harmonic, so its values at that temperature and above are rough. No separate long-range electric term is added to the phonons, so the splitting of longitudinal from transverse optical modes is missing at Γ and rough near it. Values above room temperature assume that the phase survives.

## Powder patterns and thermal motion of polymorph S5

DFT here is VASP in r²SCAN+rVV10.

The phonons here are calculated in the learned interatomic potential that was used for the structure search.

A powder pattern is how a laboratory would recognise the phase. The lines' places follow from the cell by Bragg's law, λ = 2d sin θ, and their strengths from the structure factor F = Σ f·exp(−2π² g·U·g)·exp(2πi g·r), summed over the atoms. Here g is the reciprocal vector of length 1/d, r an atom's place, U its tensor of mean square displacements, and f its scattering strength. For X-rays f starts at the atomic number and falls with sin θ/λ, and for neutrons it's a fixed length, which doesn't grow with the atomic number. Both come from standard tables for neutral, natural atoms. The wavelength is set to λ = 1.5406 Å (copper Kα₁) throughout.

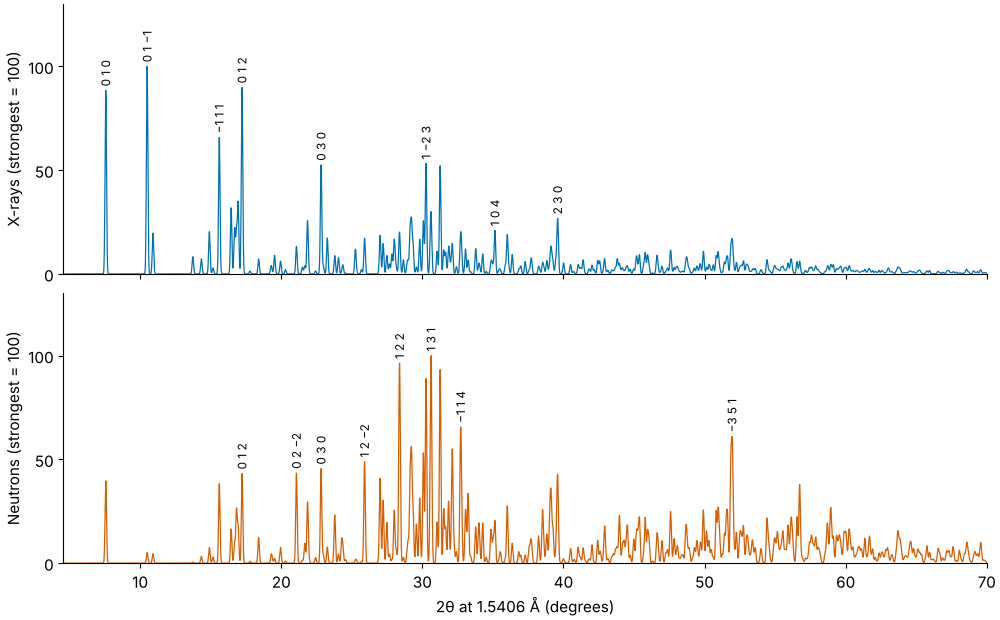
The calculated powder pattern of S5, for X-rays (top) and neutrons (bottom). Lines are given a full width of 0.12°, and some strong peaks are labelled, in the conventional cell of S5, by the reflection that adds the most at their top.

### Polymorph S5

DFT's static cell, in P1, has a = 6.581, b = 11.587 and c = 11.635 Å, with α = 91.3°, β = 96.5° and γ = 99.7°. The thermal strain comes from the learned potential's phonons in twelve strained cells. To first order it is the elastic compliance times Σ E·γ/V, where E is a mode's energy with its zero-point part, γ its Grüneisen tensor and V the volume. At 300 K that gives 0.42%, 2.78% and 1.09% along a, b and c. The cell then has a = 6.610, b = 11.911 and c = 11.761 Å, with α = 90.9°, β = 96.3° and γ = 101.0°, which is 4.0% larger in volume. The fractional coordinates are left as DFT's.

#### Thermal motion

An atom of mass m has U = Σ E·e·e*/(m·ω²), averaged over the mesh's wave vectors and summed over the branches, where E is a mode's energy with its zero-point part and e the atom's part of its eigenvector. These come from the learned potential's harmonic phonons, on a mesh of 12×6×6. A finite mesh misses a little of the longest waves' motion. At 300 K the distinct sites have the following, in Å², with B = 8π²U for the mean.

| Element and Wyckoff letter | x | y | z | Least U | Middle | Greatest | Mean U | B |
| --- | --- | --- | --- | --- | --- | --- | --- | --- |
| Na a | 0.2305 | 0.0654 | 0.6400 | 0.0279 | 0.0445 | 0.0550 | 0.0425 | 3.35 |
| Na a | 0.3699 | 0.0622 | 0.9927 | 0.0341 | 0.0416 | 0.1405 | 0.0720 | 5.69 |
| Na a | 0.5782 | 0.4513 | 0.4525 | 0.0330 | 0.0500 | 0.0823 | 0.0551 | 4.35 |
| Na a | 0.1351 | 0.0494 | 0.3238 | 0.0281 | 0.0348 | 0.0827 | 0.0486 | 3.83 |
| Na a | 0.5945 | 0.8257 | 0.3676 | 0.0299 | 0.0402 | 0.0909 | 0.0536 | 4.24 |
| Si a | 0.7888 | 0.3688 | 0.1655 | 0.0281 | 0.0332 | 0.0441 | 0.0352 | 2.78 |
| Si a | 0.3628 | 0.5061 | 0.7379 | 0.0243 | 0.0292 | 0.0396 | 0.0310 | 2.45 |
| Si a | 0.9530 | 0.8239 | 0.0768 | 0.0211 | 0.0273 | 0.0409 | 0.0298 | 2.35 |
| Cl a | 0.3008 | 0.4685 | 0.9009 | 0.0246 | 0.0440 | 0.1316 | 0.0668 | 5.27 |
| Cl a | 0.5248 | 0.4310 | 0.2007 | 0.0308 | 0.0552 | 0.1994 | 0.0951 | 7.51 |
| Cl a | 0.9923 | 0.5042 | 0.1152 | 0.0277 | 0.0701 | 0.1126 | 0.0701 | 5.54 |
| Cl a | 0.6944 | 0.2628 | 0.0178 | 0.0348 | 0.0519 | 0.0838 | 0.0569 | 4.49 |
| Cl a | 0.2253 | 0.7808 | 0.0338 | 0.0284 | 0.0496 | 0.0605 | 0.0462 | 3.65 |
| Cl a | 0.7149 | 0.7133 | 0.9848 | 0.0256 | 0.0529 | 0.0875 | 0.0553 | 4.37 |
| Cl a | 0.9418 | 0.7825 | 0.2493 | 0.0218 | 0.0459 | 0.0782 | 0.0486 | 3.84 |
| Cl a | 0.3059 | 0.8997 | 0.4887 | 0.0253 | 0.0270 | 0.0380 | 0.0301 | 2.38 |
| Cl a | 0.3276 | 0.6116 | 0.3846 | 0.0256 | 0.0333 | 0.0444 | 0.0345 | 2.72 |
| Cl a | 0.8509 | 0.6658 | 0.5126 | 0.0211 | 0.0299 | 0.0430 | 0.0313 | 2.47 |
| Cl a | 0.4824 | 0.0198 | 0.2282 | 0.0241 | 0.0294 | 0.0565 | 0.0367 | 2.89 |
| Cl a | 0.4287 | 0.2147 | 0.4693 | 0.0259 | 0.0344 | 0.0475 | 0.0359 | 2.84 |
| Cl a | 0.8511 | 0.0254 | 0.4804 | 0.0235 | 0.0311 | 0.0449 | 0.0332 | 2.62 |
| Cl a | 0.1167 | 0.1770 | 0.8230 | 0.0267 | 0.0396 | 0.0653 | 0.0439 | 3.47 |
| Cl a | 0.9886 | 0.8735 | 0.7535 | 0.0256 | 0.0276 | 0.0442 | 0.0325 | 2.56 |
| Cl a | 0.5416 | 0.0187 | 0.8004 | 0.0243 | 0.0428 | 0.0940 | 0.0537 | 4.24 |
| Cl a | 0.6300 | 0.4422 | 0.7132 | 0.0316 | 0.0675 | 0.0798 | 0.0597 | 4.71 |
| Cl a | 0.1351 | 0.4134 | 0.6200 | 0.0281 | 0.0496 | 0.0837 | 0.0538 | 4.25 |
| Cu a | 0.7223 | 0.7428 | 0.6668 | 0.0291 | 0.0405 | 0.0495 | 0.0397 | 3.13 |
| Zn a | 0.2107 | 0.7065 | 0.5291 | 0.0231 | 0.0270 | 0.0304 | 0.0269 | 2.12 |
| Zn a | 0.8785 | 0.0206 | 0.8531 | 0.0265 | 0.0290 | 0.0355 | 0.0303 | 2.39 |
| Zn a | 0.6705 | 0.1461 | 0.3719 | 0.0263 | 0.0292 | 0.0314 | 0.0290 | 2.29 |
| Se a | 0.9351 | 0.0108 | 0.0655 | 0.0245 | 0.0338 | 0.0497 | 0.0360 | 2.84 |
| Se a | 0.9401 | 0.2944 | 0.3182 | 0.0277 | 0.0303 | 0.0935 | 0.0505 | 3.99 |
| Se a | 0.3916 | 0.6999 | 0.7209 | 0.0245 | 0.0281 | 0.0310 | 0.0279 | 2.20 |

| T (K) | Mean U of Na | Mean U of Si | Mean U of Cl | Mean U of Cu | Mean U of Zn | Mean U of Se |
| --- | --- | --- | --- | --- | --- | --- |
| 0 | 0.0077 | 0.0033 | 0.0053 | 0.0040 | 0.0029 | 0.0031 |
| 100 | 0.0196 | 0.0115 | 0.0173 | 0.0138 | 0.0101 | 0.0131 |
| 200 | 0.0367 | 0.0216 | 0.0330 | 0.0266 | 0.0193 | 0.0255 |
| 300 | 0.0544 | 0.0320 | 0.0491 | 0.0397 | 0.0287 | 0.0381 |
| 400 | 0.0721 | 0.0424 | 0.0653 | 0.0528 | 0.0382 | 0.0507 |
| 600 | 0.1078 | 0.0633 | 0.0977 | 0.0790 | 0.0571 | 0.0760 |
| 900 | 0.1615 | 0.0948 | 0.1464 | 0.1184 | 0.0856 | 0.1139 |

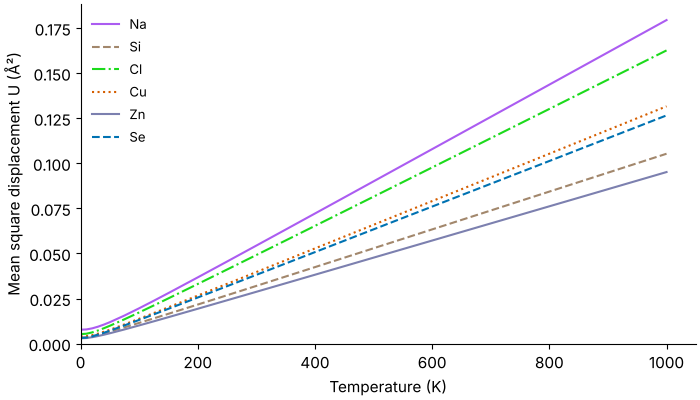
The harmonic mean square displacement along one direction in S5, averaged over directions and over each element's atoms. What remains at 0 K is zero-point motion.

#### The strongest X-ray line, worked through

For 0 1 −1, d = 8.4241 Å, so 2θ = 10.49° and sin θ/λ = 0.0594 per Å. Each element's sum is over its atoms in the calculated cell of 33, and holds their phases and thermal factors.

| Element | f (electrons) | Sum, real part | Imaginary part |
| --- | --- | --- | --- |
| Na | 10.43 | −0.107 | 0.137 |
| Si | 13.23 | 0.382 | −1.028 |
| Cl | 16.32 | −3.042 | 0.601 |
| Cu | 28.25 | 0.878 | 0.454 |
| Zn | 29.18 | 1.079 | 0.771 |
| Se | 33.01 | 2.896 | −0.611 |

Adding f times each sum gives |F| = 107.0 electrons. The line's strength is |F|² times the number of equivalent reflections, 2, times the Lorentz and polarisation factor (1 + cos²2θ)/(sin²θ·cos θ) = 236.2. Neutrons have the same form without the factor 1 + cos²2θ.

#### Lines

From 2θ = 3.1° to 70°, 583 distinct reflections reach 1% of the strongest for X-rays or for neutrons. These are the 150 strongest. Reflections that overlap are listed apart.

| h k l | d (Å) | 2θ (°) | Equivalents | X-ray F (electrons) | X-ray strength (strongest = 100) | Neutron F (fm) | Neutron strength (strongest = 100) |
| --- | --- | --- | --- | --- | --- | --- | --- |
| 0 1 0 | 11.6815 | 7.56 | 2 | 62.9 | 66.8 | 17.4 | 39.0 |
| 0 0 1 | 11.6808 | 7.56 | 2 | 35.7 | 21.5 | 8.0 | 8.1 |
| 0 1 −1 | 8.4241 | 10.49 | 2 | 107.0 | 100.0 | 9.5 | 6.0 |
| 0 1 1 | 8.1048 | 10.91 | 2 | 49.3 | 19.7 | 9.3 | 5.4 |
| 1 0 0 | 6.4438 | 13.73 | 2 | 40.4 | 8.3 | 3.7 | 0.5 |
| 1 0 −1 | 5.9398 | 14.90 | 2 | 68.8 | 20.3 | 16.3 | 8.9 |
| −1 1 1 | 5.6734 | 15.61 | 2 | 129.8 | 65.8 | 38.6 | 45.4 |
| 1 0 1 | 5.3853 | 16.45 | 2 | 95.3 | 31.8 | 26.6 | 19.5 |
| 0 1 −2 | 5.3065 | 16.69 | 2 | 64.7 | 14.3 | 19.5 | 10.2 |
| 1 −1 1 | 5.2650 | 16.83 | 2 | 76.7 | 19.7 | 33.6 | 29.7 |
| 1 1 0 | 5.2285 | 16.94 | 2 | 100.8 | 33.5 | 27.9 | 20.2 |
| 0 2 1 | 5.1452 | 17.22 | 2 | 105.8 | 35.8 | 21.0 | 11.1 |
| 0 1 2 | 5.1450 | 17.22 | 2 | 130.1 | 54.0 | 39.9 | 40.2 |
| 1 −2 0 | 4.8192 | 18.40 | 2 | 50.9 | 7.2 | 25.8 | 14.7 |
| −1 2 1 | 4.5431 | 19.52 | 2 | 60.4 | 9.0 | 11.7 | 2.7 |
| −1 1 2 | 4.4476 | 19.95 | 2 | 51.1 | 6.2 | 21.8 | 9.0 |
| 0 2 −2 | 4.2120 | 21.08 | 2 | 79.3 | 13.2 | 55.1 | 51.5 |
| 1 0 2 | 4.0983 | 21.67 | 2 | 44.3 | 3.9 | 26.5 | 11.3 |
| 1 −1 2 | 4.0634 | 21.86 | 2 | 111.0 | 24.1 | 44.2 | 30.9 |
| 0 3 0 | 3.8938 | 22.82 | 2 | 147.1 | 38.6 | 51.0 | 37.8 |
| 0 0 3 | 3.8936 | 22.82 | 2 | 88.1 | 13.8 | 33.3 | 16.2 |
| −1 2 2 | 3.8208 | 23.26 | 2 | 100.5 | 17.3 | 25.6 | 9.2 |
| 0 3 −1 | 3.7376 | 23.79 | 2 | 56.8 | 5.3 | 29.4 | 11.6 |
| 0 1 −3 | 3.7374 | 23.79 | 2 | 46.6 | 3.5 | 34.5 | 15.9 |
| 1 1 2 | 3.6969 | 24.05 | 2 | 69.9 | 7.8 | 20.1 | 5.3 |
| 1 −3 0 | 3.6630 | 24.28 | 2 | 20.0 | 0.6 | 29.5 | 11.2 |
| −1 3 1 | 3.5248 | 25.25 | 2 | 85.0 | 10.4 | 9.1 | 1.0 |
| 1 2 −2 | 3.4371 | 25.90 | 2 | 103.9 | 14.8 | 70.6 | 56.8 |
| 0 3 −2 | 3.2991 | 27.00 | 2 | 93.8 | 11.0 | 52.9 | 29.5 |
| 0 2 −3 | 3.2991 | 27.01 | 2 | 70.6 | 6.2 | 35.6 | 13.3 |
| 2 −1 0 | 3.2735 | 27.22 | 2 | 108.8 | 14.6 | 58.8 | 35.8 |
| −2 1 1 | 3.2431 | 27.48 | 2 | 85.6 | 8.8 | 47.8 | 23.2 |
| 2 0 −1 | 3.2022 | 27.84 | 2 | 89.9 | 9.5 | 13.8 | 1.9 |
| 0 2 3 | 3.1835 | 28.01 | 2 | 105.6 | 12.9 | 48.2 | 22.8 |
| −1 3 2 | 3.1449 | 28.36 | 2 | 102.3 | 11.8 | 81.7 | 64.0 |
| 1 2 2 | 3.1395 | 28.41 | 2 | 98.3 | 10.9 | 82.3 | 64.8 |
| 1 3 0 | 3.0781 | 28.98 | 2 | 70.2 | 5.3 | 35.2 | 11.4 |
| 1 −3 2 | 3.0630 | 29.13 | 2 | 133.0 | 18.8 | 69.7 | 44.2 |
| −2 2 1 | 3.0529 | 29.23 | 2 | 146.9 | 22.8 | 78.7 | 56.1 |
| 1 3 −1 | 3.0414 | 29.34 | 2 | 113.2 | 13.4 | 56.7 | 28.9 |
| 2 0 1 | 3.0179 | 29.58 | 2 | 57.1 | 3.4 | 50.2 | 22.3 |
| −2 1 2 | 2.9948 | 29.81 | 2 | 128.4 | 16.7 | 65.3 | 37.2 |
| 2 0 −2 | 2.9699 | 30.07 | 2 | 82.6 | 6.8 | 57.6 | 28.5 |
| 1 1 3 | 2.9689 | 30.08 | 2 | 137.0 | 18.7 | 63.3 | 34.4 |
| 2 1 −1 | 2.9537 | 30.23 | 2 | 92.3 | 8.4 | 27.0 | 6.2 |
| 1 −2 3 | 2.9510 | 30.26 | 2 | 215.9 | 45.8 | 108.6 | 100.0 |
| 1 2 −3 | 2.9224 | 30.57 | 2 | 55.0 | 2.9 | 37.2 | 11.5 |
| 0 4 0 | 2.9204 | 30.59 | 2 | 120.7 | 14.0 | 56.5 | 26.6 |
| 0 0 4 | 2.9202 | 30.59 | 2 | 51.8 | 2.6 | 46.2 | 17.7 |
| 2 −2 1 | 2.9197 | 30.59 | 2 | 58.1 | 3.2 | 50.2 | 20.9 |
| 1 3 1 | 2.9156 | 30.64 | 2 | 108.6 | 11.3 | 84.6 | 59.3 |
| 1 −4 0 | 2.8789 | 31.04 | 2 | 108.3 | 10.9 | 54.0 | 23.6 |
| 0 4 −1 | 2.8593 | 31.26 | 2 | 177.5 | 28.9 | 88.2 | 62.2 |
| 0 1 −4 | 2.8591 | 31.26 | 2 | 159.1 | 23.2 | 78.0 | 48.5 |
| −2 2 2 | 2.8367 | 31.51 | 2 | 111.9 | 11.3 | 62.3 | 30.6 |
| 1 3 −2 | 2.8247 | 31.65 | 2 | 106.6 | 10.1 | 50.6 | 20.0 |
| 0 3 −3 | 2.8080 | 31.84 | 2 | 74.6 | 4.9 | 46.7 | 16.8 |
| −1 4 1 | 2.8040 | 31.89 | 2 | 96.2 | 8.1 | 34.2 | 9.0 |
| 1 −4 1 | 2.7865 | 32.10 | 2 | 86.9 | 6.5 | 60.5 | 27.8 |
| 1 0 −4 | 2.7834 | 32.13 | 2 | 101.1 | 8.8 | 73.2 | 40.6 |
| 2 1 −2 | 2.7745 | 32.24 | 2 | 11.3 | 0.1 | 36.8 | 10.2 |
| −1 1 4 | 2.7369 | 32.69 | 2 | 118.7 | 11.7 | 80.3 | 47.3 |
| 2 −1 2 | 2.7340 | 32.73 | 2 | 86.2 | 6.2 | 58.2 | 24.8 |
| −2 3 1 | 2.7301 | 32.78 | 2 | 95.9 | 7.6 | 55.7 | 22.7 |
| −1 3 3 | 2.7079 | 33.05 | 2 | 121.3 | 11.9 | 62.8 | 28.4 |
| 2 0 2 | 2.6926 | 33.25 | 2 | 91.4 | 6.7 | 74.2 | 39.2 |
| 1 2 3 | 2.6509 | 33.79 | 2 | 102.5 | 8.1 | 45.3 | 14.2 |
| 2 0 −3 | 2.6363 | 33.98 | 2 | 55.4 | 2.3 | 44.4 | 13.5 |
| 2 2 0 | 2.6142 | 34.27 | 2 | 106.8 | 8.6 | 54.3 | 19.8 |
| 0 2 4 | 2.5725 | 34.85 | 2 | 67.1 | 3.3 | 46.8 | 14.3 |
| −1 2 4 | 2.5601 | 35.02 | 2 | 71.7 | 3.7 | 44.3 | 12.7 |
| 1 −1 4 | 2.5522 | 35.13 | 2 | 50.4 | 1.8 | 40.0 | 10.3 |
| 1 0 4 | 2.5513 | 35.15 | 2 | 163.6 | 19.0 | 45.6 | 13.3 |
| 2 2 −2 | 2.4915 | 36.02 | 2 | 151.4 | 15.4 | 67.9 | 28.3 |
| 1 4 1 | 2.3927 | 37.56 | 2 | 52.8 | 1.7 | 39.4 | 8.8 |
| −2 4 1 | 2.3858 | 37.67 | 2 | 58.0 | 2.0 | 40.8 | 9.4 |
| 2 0 3 | 2.3524 | 38.23 | 2 | 71.6 | 3.0 | 49.7 | 13.6 |
| 0 5 0 | 2.3363 | 38.50 | 2 | 61.4 | 2.2 | 53.9 | 15.8 |
| 2 −4 1 | 2.3348 | 38.53 | 2 | 51.2 | 1.5 | 42.4 | 9.7 |
| −1 3 4 | 2.3167 | 38.84 | 2 | 82.8 | 3.9 | 40.8 | 8.9 |
| −2 1 4 | 2.3045 | 39.06 | 2 | 61.6 | 2.1 | 57.0 | 17.2 |
| −1 5 1 | 2.3031 | 39.08 | 2 | 83.7 | 3.9 | 42.6 | 9.6 |
| 1 −4 3 | 2.3000 | 39.13 | 2 | 91.6 | 4.7 | 51.0 | 13.7 |
| 2 0 −4 | 2.2999 | 39.14 | 2 | 89.0 | 4.4 | 47.5 | 11.9 |
| 0 3 4 | 2.2941 | 39.24 | 2 | 81.1 | 3.7 | 40.4 | 8.6 |
| 2 3 −1 | 2.2775 | 39.54 | 2 | 113.9 | 7.1 | 65.4 | 22.2 |
| 2 3 0 | 2.2745 | 39.59 | 2 | 139.8 | 10.7 | 59.4 | 18.2 |
| 0 1 5 | 2.2740 | 39.60 | 2 | 124.8 | 8.5 | 55.9 | 16.2 |
| 2 −3 3 | 2.1793 | 41.40 | 2 | 108.3 | 5.8 | 40.5 | 7.8 |
| −3 1 2 | 2.1291 | 42.42 | 2 | 117.1 | 6.4 | 53.3 | 13.0 |
| 0 4 −4 | 2.1060 | 42.91 | 2 | 122.8 | 6.9 | 61.1 | 16.8 |
| 3 −3 0 | 2.0577 | 43.97 | 2 | 81.7 | 2.9 | 66.7 | 19.1 |
| 3 1 0 | 2.0430 | 44.30 | 2 | 57.3 | 1.4 | 53.0 | 11.9 |
| 1 −4 4 | 2.0364 | 44.45 | 2 | 69.0 | 2.0 | 43.1 | 7.8 |
| 1 3 4 | 2.0333 | 44.52 | 2 | 69.8 | 2.0 | 58.7 | 14.5 |
| −1 5 3 | 2.0134 | 44.99 | 2 | 48.6 | 1.0 | 51.0 | 10.7 |
| 2 0 −5 | 2.0045 | 45.20 | 2 | 67.9 | 1.9 | 44.7 | 8.2 |
| 2 −4 3 | 2.0007 | 45.29 | 2 | 41.2 | 0.7 | 54.5 | 12.1 |
| −1 3 5 | 1.9964 | 45.39 | 2 | 120.5 | 5.8 | 63.2 | 16.2 |
| 3 0 −3 | 1.9799 | 45.79 | 2 | 116.3 | 5.3 | 57.0 | 13.0 |
| 3 −1 2 | 1.9796 | 45.80 | 2 | 92.1 | 3.3 | 47.1 | 8.9 |
| −3 2 3 | 1.9734 | 45.95 | 2 | 92.0 | 3.3 | 47.6 | 9.0 |
| 1 4 −4 | 1.9690 | 46.06 | 2 | 67.6 | 1.8 | 50.6 | 10.1 |
| 3 2 −1 | 1.9102 | 47.56 | 2 | 94.0 | 3.2 | 52.7 | 10.4 |
| 0 6 1 | 1.9085 | 47.61 | 2 | 104.9 | 4.0 | 47.2 | 8.4 |
| 3 2 0 | 1.8998 | 47.84 | 2 | 90.6 | 2.9 | 60.3 | 13.5 |
| −3 3 3 | 1.8911 | 48.07 | 2 | 83.7 | 2.5 | 49.2 | 8.9 |
| −1 6 2 | 1.8671 | 48.73 | 2 | 103.0 | 3.6 | 47.5 | 8.1 |
| 3 2 1 | 1.8419 | 49.44 | 2 | 94.0 | 2.9 | 54.9 | 10.6 |
| −3 2 4 | 1.8257 | 49.91 | 2 | 110.1 | 3.9 | 54.1 | 10.1 |
| 1 2 −6 | 1.8185 | 50.12 | 2 | 37.7 | 0.5 | 51.4 | 9.1 |
| −2 6 1 | 1.8176 | 50.15 | 2 | 95.7 | 2.9 | 53.5 | 9.8 |
| 2 −1 5 | 1.8125 | 50.30 | 2 | 101.6 | 3.3 | 57.2 | 11.2 |
| 2 0 5 | 1.7953 | 50.82 | 2 | 90.5 | 2.6 | 52.5 | 9.3 |
| 3 0 3 | 1.7951 | 50.82 | 2 | 138.6 | 6.0 | 77.3 | 20.1 |
| 0 4 5 | 1.7909 | 50.95 | 2 | 126.1 | 4.9 | 63.8 | 13.6 |
| 3 2 −3 | 1.7902 | 50.97 | 2 | 101.2 | 3.2 | 55.5 | 10.3 |
| 2 −2 5 | 1.7868 | 51.08 | 2 | 84.8 | 2.2 | 54.0 | 9.7 |
| 1 5 3 | 1.7767 | 51.39 | 2 | 103.2 | 3.2 | 50.1 | 8.3 |
| −3 4 3 | 1.7758 | 51.41 | 2 | 86.5 | 2.3 | 50.3 | 8.3 |
| 1 4 −5 | 1.7717 | 51.54 | 2 | 134.5 | 5.5 | 76.3 | 19.1 |
| 0 6 −3 | 1.7689 | 51.63 | 2 | 112.3 | 3.8 | 62.4 | 12.7 |
| 1 1 6 | 1.7616 | 51.86 | 2 | 157.1 | 7.3 | 99.8 | 32.3 |
| 3 −5 0 | 1.7611 | 51.88 | 2 | 109.0 | 3.5 | 71.3 | 16.5 |
| 2 0 −6 | 1.7586 | 51.96 | 2 | 98.4 | 2.9 | 59.9 | 11.6 |
| −3 5 1 | 1.7585 | 51.96 | 2 | 147.8 | 6.5 | 90.2 | 26.3 |
| −2 1 6 | 1.7575 | 51.99 | 2 | 121.3 | 4.3 | 67.0 | 14.5 |
| 3 −3 3 | 1.7550 | 52.07 | 2 | 96.0 | 2.7 | 52.0 | 8.7 |
| 1 5 −4 | 1.7493 | 52.25 | 2 | 113.7 | 3.8 | 71.0 | 16.2 |
| −1 3 6 | 1.7404 | 52.54 | 2 | 79.2 | 1.8 | 57.1 | 10.4 |
| 1 6 1 | 1.7337 | 52.76 | 2 | 135.7 | 5.3 | 76.5 | 18.5 |
| 0 6 3 | 1.7151 | 53.38 | 2 | 57.7 | 0.9 | 54.3 | 9.1 |
| 0 5 −5 | 1.6848 | 54.41 | 2 | 149.6 | 6.0 | 84.0 | 21.2 |
| 3 0 −5 | 1.6809 | 54.55 | 2 | 74.8 | 1.5 | 52.6 | 8.3 |
| −3 4 4 | 1.6633 | 55.18 | 2 | 67.3 | 1.2 | 54.7 | 8.8 |
| 1 −5 5 | 1.6532 | 55.54 | 2 | 95.6 | 2.3 | 69.1 | 13.9 |
| 0 1 7 | 1.6431 | 55.92 | 2 | 101.5 | 2.6 | 61.6 | 10.9 |
| 4 −2 0 | 1.6367 | 56.15 | 2 | 118.9 | 3.5 | 74.6 | 15.9 |
| −1 7 2 | 1.6263 | 56.54 | 2 | 110.5 | 3.0 | 66.0 | 12.3 |
| 2 5 2 | 1.6255 | 56.57 | 2 | 85.7 | 1.8 | 56.9 | 9.1 |
| −4 2 2 | 1.6215 | 56.72 | 2 | 75.1 | 1.4 | 54.2 | 8.2 |
| 0 2 −7 | 1.6211 | 56.74 | 2 | 85.5 | 1.8 | 66.8 | 12.5 |
| 0 5 5 | 1.6210 | 56.75 | 2 | 84.0 | 1.7 | 56.6 | 9.0 |
| 4 −1 1 | 1.5992 | 57.59 | 2 | 89.3 | 1.9 | 56.3 | 8.7 |
| 0 6 4 | 1.5918 | 57.88 | 2 | 98.6 | 2.3 | 59.2 | 9.5 |
| 3 −5 3 | 1.5665 | 58.91 | 2 | 81.2 | 1.5 | 73.6 | 14.4 |
| 3 2 −5 | 1.5644 | 59.00 | 2 | 104.5 | 2.4 | 72.5 | 13.9 |
| 2 3 −6 | 1.5615 | 59.12 | 2 | 110.6 | 2.7 | 61.0 | 9.8 |
| 1 1 7 | 1.5409 | 59.99 | 2 | 81.5 | 1.4 | 65.8 | 11.2 |
| 1 −3 7 | 1.5020 | 61.71 | 2 | 70.8 | 1.0 | 66.9 | 11.1 |

### Limits

As a test, six supercells were drawn from the harmonic phonons' own distribution of displacements, with zero-point motion. This is the rms force that the harmonic constants miss in them, as a share of the whole, at the first of 100, 300 and 600 K where it passes 40%. The test's supercell is smaller than the phonons', and has harmonic constants of its own. A large share need not shift an element's mean frequency much.

| T (K) | All atoms of S5 | Na | Si | Cl | Cu | Zn | Se |
| --- | --- | --- | --- | --- | --- | --- | --- |
| 300 | 45% | 52% | 32% | 54% | 38% | 34% | 38% |

Texture, absorption, anomalous scattering and diffuse scattering are left out. In S5 45% of the rms force at 300 K isn't harmonic, so its values at that temperature and above are rough. No separate long-range electric term is added to the phonons, so the splitting of longitudinal from transverse optical modes is missing at Γ and rough near it.

## Local structure and the atoms' vibrations of polymorph S5

The phonons here are calculated in the learned interatomic potential that was used for the structure search.

Total scattering and X-ray absorption fine structure see distances between atoms, blurred by vibration. Neighbours tend to move together, so the blur is less than their separate motions would give. For two atoms joined by the unit vector d, the mean square relative displacement is σ² = d·U₁·d + d·U₂·d − 2⟨(d·u₁)(d·u₂)⟩, where U is an atom's own mean square displacement and the last term is summed over all the phonons with their phases.

### Polymorph S5

The phonons are the learned potential's, from a supercell of 1419 atoms and a mesh of 12×6×6 wave vectors. Distances are those of its static structure, with no thermal expansion.

#### Near contacts

Each row is a set of contacts that symmetry makes equal, in the first shell of its two elements. Two elements are listed if their shortest distance is within 1.25 times the larger of their nearest-neighbour distances. A shell ends at the widest gap in their distances that begins within 1.35 times the shortest. σ² is in Å². The last column is the share of the two atoms' separate motion at 300 K that their moving together removes.

| Pair | Length (Å) | In the primitive cell | σ² at 20 K | σ² at 100 K | σ² at 200 K | σ² at 300 K | σ² at 450 K | σ² at 600 K | Correlation |
| --- | --- | --- | --- | --- | --- | --- | --- | --- | --- |
| Na–Cl | 2.686 | 1 | 0.0063 | 0.0075 | 0.0112 | 0.0157 | 0.0227 | 0.0299 | 82% |
| Na–Cl | 2.720 | 1 | 0.0066 | 0.0082 | 0.0127 | 0.0179 | 0.0260 | 0.0343 | 74% |
| Na–Cl | 2.721 | 1 | 0.0065 | 0.0081 | 0.0124 | 0.0175 | 0.0254 | 0.0335 | 72% |
| Na–Cl | 2.726 | 1 | 0.0066 | 0.0083 | 0.0129 | 0.0182 | 0.0264 | 0.0349 | 70% |
| Na–Cl | 2.732 | 1 | 0.0065 | 0.0084 | 0.0130 | 0.0184 | 0.0268 | 0.0354 | 71% |
| Na–Cl | 2.734 | 1 | 0.0068 | 0.0085 | 0.0131 | 0.0185 | 0.0270 | 0.0356 | 69% |
| Na–Cl | 2.747 | 1 | 0.0075 | 0.0099 | 0.0160 | 0.0229 | 0.0336 | 0.0444 | 74% |
| Na–Cl | 2.755 | 1 | 0.0072 | 0.0094 | 0.0151 | 0.0215 | 0.0315 | 0.0417 | 69% |
| Na–Cl | 2.793 | 1 | 0.0077 | 0.0106 | 0.0173 | 0.0248 | 0.0364 | 0.0481 | 64% |
| Na–Cl | 2.816 | 1 | 0.0082 | 0.0112 | 0.0185 | 0.0266 | 0.0391 | 0.0518 | 64% |
| Na–Cl | 2.829 | 1 | 0.0087 | 0.0123 | 0.0207 | 0.0299 | 0.0440 | 0.0583 | 66% |
| Na–Cl | 2.834 | 1 | 0.0083 | 0.0122 | 0.0205 | 0.0297 | 0.0437 | 0.0579 | 61% |
| Na–Cl | 2.845 | 1 | 0.0090 | 0.0130 | 0.0220 | 0.0319 | 0.0470 | 0.0624 | 62% |
| Na–Cl | 2.852 | 1 | 0.0086 | 0.0131 | 0.0224 | 0.0324 | 0.0479 | 0.0635 | 55% |
| Na–Cl | 2.875 | 1 | 0.0089 | 0.0139 | 0.0239 | 0.0347 | 0.0513 | 0.0680 | 73% |
| Na–Cl | 2.879 | 1 | 0.0103 | 0.0171 | 0.0302 | 0.0442 | 0.0654 | 0.0869 | 53% |
| Na–Cl | 2.913 | 1 | 0.0121 | 0.0226 | 0.0411 | 0.0605 | 0.0899 | 0.1195 | 56% |
| Na–Cl | 2.924 | 1 | 0.0097 | 0.0152 | 0.0264 | 0.0384 | 0.0567 | 0.0753 | 62% |
| Na–Cl | 2.932 | 1 | 0.0088 | 0.0142 | 0.0246 | 0.0357 | 0.0528 | 0.0700 | 52% |
| Na–Cl | 2.943 | 1 | 0.0107 | 0.0176 | 0.0311 | 0.0455 | 0.0675 | 0.0896 | 47% |
| Na–Cl | 2.965 | 1 | 0.0100 | 0.0174 | 0.0308 | 0.0450 | 0.0667 | 0.0886 | 36% |
| Na–Cl | 2.967 | 1 | 0.0108 | 0.0190 | 0.0341 | 0.0499 | 0.0741 | 0.0984 | 38% |
| Na–Cl | 2.972 | 1 | 0.0125 | 0.0231 | 0.0421 | 0.0619 | 0.0920 | 0.1223 | 49% |
| Na–Cl | 2.999 | 1 | 0.0117 | 0.0223 | 0.0405 | 0.0596 | 0.0886 | 0.1178 | 53% |
| Na–Cl | 3.112 | 1 | 0.0156 | 0.0356 | 0.0670 | 0.0993 | 0.1482 | 0.1972 | 15% |
| Na–Cl | 3.232 | 1 | 0.0172 | 0.0436 | 0.0830 | 0.1234 | 0.1843 | 0.2453 | 14% |
| Na–Cl | 3.430 | 1 | 0.0193 | 0.0518 | 0.0995 | 0.1481 | 0.2213 | 0.2947 | 13% |
| Na–Se | 3.029 | 1 | 0.0072 | 0.0118 | 0.0206 | 0.0300 | 0.0444 | 0.0588 | 63% |
| Na–Se | 3.138 | 1 | 0.0078 | 0.0133 | 0.0235 | 0.0344 | 0.0509 | 0.0676 | 44% |
| Na–Se | 3.387 | 1 | 0.0152 | 0.0416 | 0.0800 | 0.1191 | 0.1780 | 0.2371 | 19% |
| Na–Se | 3.563 | 1 | 0.0203 | 0.0651 | 0.1269 | 0.1894 | 0.2835 | 0.3777 | −19% |
| Na–Se | 3.960 | 1 | 0.0126 | 0.0320 | 0.0608 | 0.0903 | 0.1348 | 0.1794 | 10% |
| Si–Cl | 2.018 | 1 | 0.0019 | 0.0019 | 0.0019 | 0.0021 | 0.0026 | 0.0032 | 96% |
| Si–Cl | 2.020 | 1 | 0.0019 | 0.0019 | 0.0019 | 0.0022 | 0.0026 | 0.0032 | 97% |
| Si–Cl | 2.024 | 1 | 0.0019 | 0.0019 | 0.0020 | 0.0022 | 0.0027 | 0.0033 | 96% |
| Si–Cl | 2.038 | 1 | 0.0019 | 0.0020 | 0.0021 | 0.0024 | 0.0029 | 0.0036 | 96% |
| Si–Cl | 2.039 | 1 | 0.0020 | 0.0020 | 0.0021 | 0.0023 | 0.0029 | 0.0035 | 96% |
| Si–Cl | 2.053 | 1 | 0.0020 | 0.0020 | 0.0021 | 0.0024 | 0.0030 | 0.0037 | 97% |
| Si–Cl | 2.055 | 1 | 0.0020 | 0.0020 | 0.0022 | 0.0024 | 0.0030 | 0.0037 | 97% |
| Si–Cl | 2.057 | 1 | 0.0020 | 0.0020 | 0.0022 | 0.0025 | 0.0031 | 0.0038 | 97% |
| Si–Cl | 2.070 | 1 | 0.0021 | 0.0021 | 0.0023 | 0.0026 | 0.0033 | 0.0041 | 94% |
| Si–Se | 2.188 | 1 | 0.0017 | 0.0017 | 0.0019 | 0.0023 | 0.0029 | 0.0037 | 97% |
| Si–Se | 2.193 | 1 | 0.0017 | 0.0018 | 0.0020 | 0.0023 | 0.0030 | 0.0037 | 96% |
| Si–Se | 2.223 | 1 | 0.0018 | 0.0018 | 0.0020 | 0.0024 | 0.0032 | 0.0040 | 96% |
| Cu–Cl | 2.262 | 1 | 0.0031 | 0.0036 | 0.0051 | 0.0069 | 0.0099 | 0.0130 | 88% |
| Cu–Cl | 2.355 | 1 | 0.0044 | 0.0062 | 0.0102 | 0.0146 | 0.0214 | 0.0283 | 82% |
| Zn–Cl | 2.234 | 1 | 0.0023 | 0.0024 | 0.0030 | 0.0038 | 0.0053 | 0.0068 | 93% |
| Zn–Cl | 2.255 | 1 | 0.0025 | 0.0026 | 0.0033 | 0.0043 | 0.0060 | 0.0078 | 93% |
| Zn–Cl | 2.267 | 1 | 0.0025 | 0.0027 | 0.0034 | 0.0045 | 0.0063 | 0.0082 | 92% |
| Zn–Cl | 2.292 | 1 | 0.0027 | 0.0029 | 0.0038 | 0.0051 | 0.0071 | 0.0093 | 91% |
| Zn–Cl | 2.295 | 1 | 0.0027 | 0.0029 | 0.0038 | 0.0050 | 0.0071 | 0.0092 | 90% |
| Zn–Cl | 2.299 | 1 | 0.0027 | 0.0030 | 0.0039 | 0.0052 | 0.0073 | 0.0096 | 91% |
| Zn–Cl | 2.301 | 1 | 0.0028 | 0.0030 | 0.0039 | 0.0052 | 0.0074 | 0.0096 | 90% |
| Zn–Cl | 2.302 | 1 | 0.0028 | 0.0030 | 0.0040 | 0.0054 | 0.0076 | 0.0099 | 90% |
| Zn–Cl | 2.310 | 1 | 0.0028 | 0.0031 | 0.0041 | 0.0055 | 0.0078 | 0.0102 | 88% |
| Cu–Se | 2.335 | 1 | 0.0022 | 0.0025 | 0.0036 | 0.0050 | 0.0072 | 0.0095 | 92% |
| Zn–Se | 2.408 | 1 | 0.0021 | 0.0023 | 0.0033 | 0.0045 | 0.0064 | 0.0084 | 92% |
| Zn–Se | 2.426 | 1 | 0.0022 | 0.0024 | 0.0034 | 0.0047 | 0.0067 | 0.0088 | 91% |
| Zn–Se | 2.474 | 1 | 0.0025 | 0.0030 | 0.0045 | 0.0062 | 0.0090 | 0.0119 | 89% |

Where a shell is narrow, a measurement sees its thermal σ² and the static variance of its lengths added together. By kind, and split at any gap of over 0.2 Å, these are:

| Pair | Contacts in the primitive cell | Mean length (Å) | Static variance (Å²) | Thermal σ² at 20 K (Å²) | At 300 K | Range of lengths (Å) | Range of σ² at 300 K |
| --- | --- | --- | --- | --- | --- | --- | --- |
| Na–Cl | 27 | 2.886 | 0.0272 | 0.0097 | 0.0434 | 2.686 to 3.430 | 0.0157 to 0.1481 |
| Na–Se from 3.03 Å | 2 | 3.083 | 0.0030 | 0.0075 | 0.0322 | 3.029 to 3.138 | 0.0300 to 0.0344 |
| Na–Se from 3.39 Å | 2 | 3.475 | 0.0077 | 0.0178 | 0.1543 | 3.387 to 3.563 | 0.1191 to 0.1894 |
| Na–Se from 3.96 Å | 1 | 3.960 | 0.0000 | 0.0126 | 0.0903 | 3.960 to 3.960 | 0.0903 to 0.0903 |
| Si–Cl | 9 | 2.042 | 0.0003 | 0.0020 | 0.0023 | 2.018 to 2.070 | 0.0021 to 0.0026 |
| Si–Se | 3 | 2.201 | 0.0002 | 0.0017 | 0.0023 | 2.188 to 2.223 | 0.0023 to 0.0024 |
| Cu–Cl | 2 | 2.308 | 0.0022 | 0.0037 | 0.0108 | 2.262 to 2.355 | 0.0069 to 0.0146 |
| Zn–Cl | 9 | 2.284 | 0.0006 | 0.0027 | 0.0049 | 2.234 to 2.310 | 0.0038 to 0.0055 |
| Cu–Se | 1 | 2.335 | 0.0000 | 0.0022 | 0.0050 | 2.335 to 2.335 | 0.0050 to 0.0050 |
| Zn–Se | 3 | 2.436 | 0.0008 | 0.0022 | 0.0051 | 2.408 to 2.474 | 0.0045 to 0.0062 |

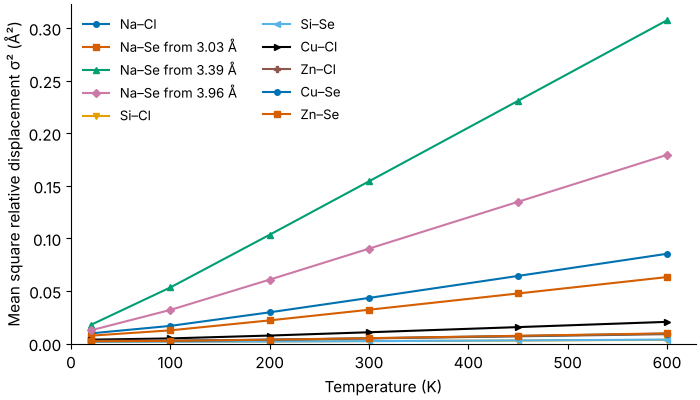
The mean σ² of each kind of near contact in S5. A stiff bond has a small value that rises slowly.

#### Pair distribution

Every pair within 13.5 Å adds a Gaussian of variance σ² at its distance. With ρᵢⱼ(r) the pairs of two elements per Å and per atom, each counted from both of its atoms, ρ the atoms per Å³ and w an element's weight, G(r) = Σ wᵢ·wⱼ·ρᵢⱼ(r)/(⟨w⟩²·r) − 4πr·ρ. Here ρ = 1/26.623. For X-rays w is taken as the atomic number, and for neutrons it is the natural element's scattering length in pymatgen's table. At 300 K, in 1/Å²:

| r (Å) | X-rays | neutrons |
| --- | --- | --- |
| 1.20 | −0.57 | −0.57 |
| 1.30 | −0.61 | −0.61 |
| 1.40 | −0.66 | −0.66 |
| 1.50 | −0.71 | −0.71 |
| 1.60 | −0.76 | −0.76 |
| 1.70 | −0.80 | −0.80 |
| 1.80 | −0.85 | −0.85 |
| 1.90 | −0.87 | −0.87 |
| 2.00 | 0.10 | 0.12 |
| 2.10 | −0.05 | −0.13 |
| 2.20 | 1.14 | 0.23 |
| 2.30 | 1.67 | 0.58 |
| 2.40 | 0.88 | −0.23 |
| 2.50 | −0.21 | −0.74 |
| 2.60 | −0.76 | −0.80 |
| 2.70 | −0.72 | −0.66 |
| 2.80 | −0.70 | −0.64 |
| 2.90 | −0.80 | −0.76 |
| 3.00 | −0.92 | −0.89 |
| 3.10 | −0.88 | −0.75 |
| 3.20 | −0.50 | −0.03 |
| 3.30 | −0.01 | 0.60 |
| 3.40 | 0.58 | 0.91 |
| 3.50 | 1.42 | 1.61 |
| 3.60 | 1.73 | 1.98 |
| 3.70 | 1.38 | 1.73 |
| 3.80 | 0.95 | 1.29 |
| 3.90 | 0.60 | 0.86 |
| 4.00 | 0.25 | 0.42 |
| 4.10 | −0.09 | 0.01 |
| 4.20 | −0.37 | −0.32 |
| 4.30 | −0.52 | −0.54 |
| 4.40 | −0.56 | −0.64 |
| 4.50 | −0.52 | −0.64 |
| 4.60 | −0.48 | −0.60 |
| 4.70 | −0.49 | −0.57 |
| 4.80 | −0.55 | −0.57 |
| 4.90 | −0.65 | −0.61 |
| 5.00 | −0.70 | −0.65 |
| 5.10 | −0.66 | −0.63 |
| 5.20 | −0.51 | −0.52 |
| 5.30 | −0.26 | −0.34 |
| 5.40 | 0.01 | −0.14 |
| 5.50 | 0.19 | −0.01 |
| 5.60 | 0.24 | 0.03 |
| 5.70 | 0.24 | 0.05 |
| 5.80 | 0.23 | 0.10 |
| 5.90 | 0.23 | 0.18 |
| 6.00 | 0.23 | 0.27 |
| 6.10 | 0.22 | 0.35 |
| 6.20 | 0.18 | 0.39 |
| 6.30 | 0.17 | 0.44 |
| 6.40 | 0.25 | 0.51 |
| 6.50 | 0.42 | 0.60 |
| 6.60 | 0.56 | 0.65 |
| 6.70 | 0.58 | 0.62 |
| 6.80 | 0.49 | 0.51 |
| 6.90 | 0.34 | 0.39 |
| 7.00 | 0.20 | 0.27 |
| 7.10 | 0.08 | 0.15 |
| 7.20 | −0.01 | 0.04 |
| 7.30 | −0.07 | −0.07 |
| 7.40 | −0.12 | −0.20 |
| 7.50 | −0.18 | −0.33 |
| 7.60 | −0.24 | −0.45 |
| 7.70 | −0.27 | −0.52 |
| 7.80 | −0.26 | −0.52 |
| 7.90 | −0.21 | −0.47 |
| 8.00 | −0.18 | −0.39 |

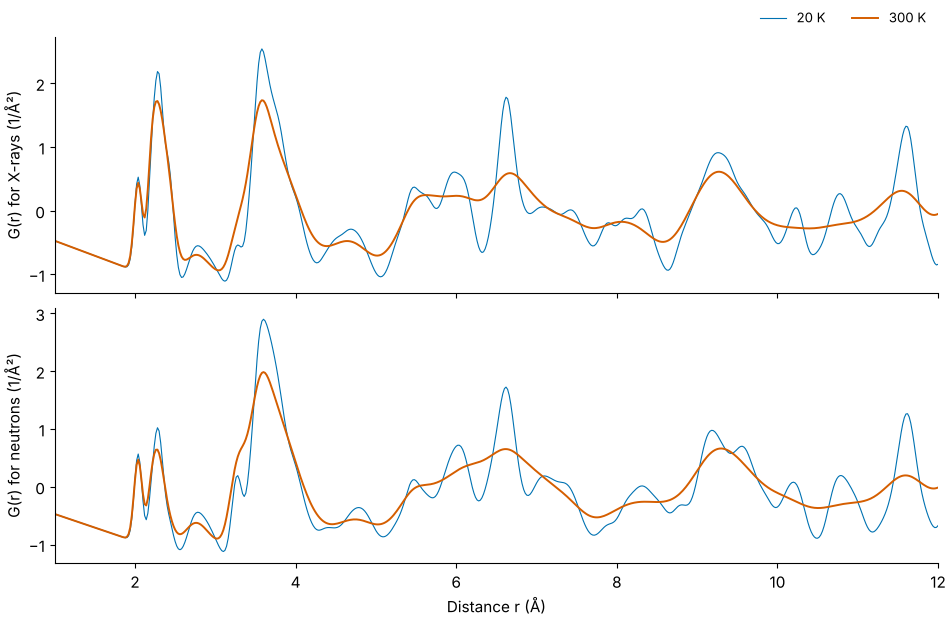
The reduced pair distribution function of S5 at 20 and 300 K, weighted for X-rays and for neutrons. The peaks' widths come from harmonic vibration alone, with no instrument's blur.

#### Kinetic energies and isotopes

An atom's kinetic energy K is half of its share of every mode's energy, and its mean force constant is its mass times its mean square angular frequency. K exceeds the classical 3kT/2 by an amount that, when hot, goes as the force constant over the mass, so among one element's sites the stiffest draws the heavy isotopes most. Modes too soft to count elsewhere are given their classical energy here. For a nominal isotope one unit heavier than the element's mean mass m, whether or not it has one, ln β = (K/kT − 3/2)/(m + 1), to first order in the mass. For the first site below at 300 K that is (40.353/25.852 − 1.5)/(22.99 + 1) = 2.54×10⁻³. Between two phases at equilibrium the difference of their 1000 ln β is the vibrational part of the fractionation, per thousand. In the heaviest elements the nucleus's size matters more.

| Element | Atoms | Nearest neighbour (Å) | K at 20 K (meV) | K at 300 K | K at 600 K | Force constant (N/m) | 1000 ln β at 300 K | At 600 K |
| --- | --- | --- | --- | --- | --- | --- | --- | --- |
| Na | 1 | 2.720 | 12.632 | 40.353 | 78.351 | 29 | 2.54 | 0.64 |
| Na | 1 | 2.686 | 11.671 | 40.174 | 78.261 | 26 | 2.25 | 0.57 |
| Na | 1 | 2.747 | 11.041 | 39.984 | 78.164 | 22 | 1.94 | 0.49 |
| Na | 1 | 2.721 | 12.452 | 40.356 | 78.353 | 29 | 2.54 | 0.64 |
| Na | 1 | 2.734 | 11.553 | 40.111 | 78.228 | 25 | 2.15 | 0.54 |
| Si | 1 | 2.020 | 40.228 | 54.013 | 85.795 | 378 | 20.26 | 5.48 |
| Si | 1 | 2.018 | 40.218 | 54.035 | 85.812 | 379 | 20.29 | 5.49 |
| Si | 1 | 2.024 | 40.283 | 54.029 | 85.805 | 378 | 20.28 | 5.49 |
| Cl | 1 | 2.018 | 17.049 | 42.975 | 79.788 | 128 | 4.45 | 1.18 |
| Cl | 1 | 2.057 | 16.472 | 42.592 | 79.563 | 115 | 4.05 | 1.06 |
| Cl | 1 | 2.020 | 17.380 | 43.032 | 79.816 | 130 | 4.51 | 1.20 |
| Cl | 1 | 2.053 | 16.740 | 42.604 | 79.568 | 115 | 4.06 | 1.07 |
| Cl | 1 | 2.038 | 16.812 | 42.733 | 79.646 | 120 | 4.20 | 1.11 |
| Cl | 1 | 2.024 | 16.987 | 42.900 | 79.743 | 126 | 4.37 | 1.16 |
| Cl | 1 | 2.070 | 17.009 | 42.573 | 79.545 | 114 | 4.03 | 1.06 |
| Cl | 1 | 2.301 | 15.248 | 41.207 | 78.790 | 70 | 2.58 | 0.66 |
| Cl | 1 | 2.267 | 14.464 | 41.093 | 78.735 | 67 | 2.46 | 0.63 |
| Cl | 1 | 2.310 | 15.356 | 41.203 | 78.788 | 70 | 2.57 | 0.65 |
| Cl | 1 | 2.302 | 14.483 | 41.004 | 78.687 | 64 | 2.36 | 0.60 |
| Cl | 1 | 2.292 | 13.990 | 40.881 | 78.624 | 60 | 2.23 | 0.57 |
| Cl | 1 | 2.295 | 14.550 | 41.038 | 78.705 | 65 | 2.40 | 0.61 |
| Cl | 1 | 2.255 | 14.411 | 41.155 | 78.769 | 69 | 2.52 | 0.64 |
| Cl | 1 | 2.262 | 16.221 | 41.598 | 78.993 | 81 | 2.99 | 0.76 |
| Cl | 1 | 2.234 | 13.963 | 41.206 | 78.798 | 70 | 2.58 | 0.66 |
| Cl | 1 | 2.055 | 16.494 | 42.557 | 79.545 | 114 | 4.01 | 1.06 |
| Cl | 1 | 2.039 | 16.615 | 42.670 | 79.612 | 118 | 4.13 | 1.09 |
| Cu | 1 | 2.262 | 10.204 | 40.063 | 78.207 | 66 | 0.77 | 0.20 |
| Zn | 1 | 2.267 | 14.441 | 41.143 | 78.760 | 126 | 1.38 | 0.35 |
| Zn | 1 | 2.234 | 14.610 | 41.289 | 78.839 | 134 | 1.46 | 0.37 |
| Zn | 1 | 2.292 | 14.526 | 41.204 | 78.792 | 129 | 1.41 | 0.36 |
| Se | 1 | 2.188 | 13.396 | 41.096 | 78.751 | 151 | 1.12 | 0.29 |
| Se | 1 | 2.193 | 12.877 | 41.065 | 78.735 | 149 | 1.11 | 0.29 |
| Se | 1 | 2.223 | 15.043 | 41.438 | 78.921 | 172 | 1.29 | 0.33 |

### Limits

As a test, six supercells were drawn from the harmonic phonons' own distribution of displacements, with zero-point motion. This is the rms force that the harmonic constants miss in them, as a share of the whole, at the first of 100, 300 and 600 K where it passes 40%. The test's supercell is smaller than the phonons', and has harmonic constants of its own. A large share need not shift an element's mean frequency much.

| T (K) | All atoms of S5 | Na | Si | Cl | Cu | Zn | Se |
| --- | --- | --- | --- | --- | --- | --- | --- |
| 300 | 45% | 52% | 32% | 54% | 38% | 34% | 38% |

The motion is harmonic, so the peaks are symmetric. These values have no error bar of their own. In S5 45% of the rms force at 300 K isn't harmonic, so its values at that temperature and above are rough. No separate long-range electric term is added to the phonons, so the splitting of longitudinal from transverse optical modes is missing at Γ and rough near it. The Na–Cl shell has no clear end, as the next distance after 3.430 Å is 3.786 Å.

## Optical properties of Na5Zn3CuSi3Se3Cl18 in polymorph S5

It is one ordered structure, in space group P1.

#### Set-up

The cell has 33 atoms, and these vectors in Å, which fix the axes x, y and z and all fractional coordinates: a₁ = (6.5807, -0.0129, -0.0044); a₂ = (-1.9272, 11.4260, -0.0004); a₃ = (-1.3043, -0.4803, 11.5512). The ground state is that of r²SCAN+rVV10 in VASP, at 600 eV on a 3×2×2 mesh, with 238 valence electrons.

```
       N       E                     dE             d eps       ncg     rms          rms(c)
DAV:   1    -0.271817348625E+03   -0.27182E+03   -0.65758E+00  3512   0.141E+01    0.479E+00
DAV:   2    -0.271723557469E+03    0.93791E-01   -0.12345E+00  4152   0.155E+01    0.335E+00
DAV:   3    -0.271718199171E+03    0.53583E-02   -0.18629E-01  4328   0.328E+00    0.201E+00
DAV:   4    -0.271715903524E+03    0.22956E-02   -0.47513E-02  4328   0.221E+00    0.252E-01
DAV:   5    -0.271715562538E+03    0.34099E-03   -0.14731E-02  4304   0.102E+00    0.190E-01
DAV:   6    -0.271715219614E+03    0.34292E-03   -0.10718E-03  4464   0.228E-01    0.149E-01
DAV:   7    -0.271714789051E+03    0.43056E-03   -0.54977E-04  3896   0.102E-01    0.457E-02
DAV:   8    -0.271714632533E+03    0.15652E-03   -0.13581E-04  3656   0.866E-02    0.294E-02
DAV:   9    -0.271714580712E+03    0.51821E-04   -0.46701E-05  2840   0.614E-02    0.139E-02
DAV:  10    -0.271714551834E+03    0.28878E-04   -0.10869E-04  3448   0.663E-02    0.103E-02
DAV:  11    -0.271714560074E+03   -0.82401E-05   -0.68663E-05  3232   0.346E-02
   1 F= -.27171456E+03 E0= -.27171456E+03  d E =-.413376E-21
```

Its density was then held while many empty bands were found on other meshes. ε₂ is the sum of the squared dipoles of all the vertical transitions at each energy, integrated by tetrahedra, and ε₁ follows from it by the Kramers–Kronig relation. This treats electrons and holes as independent, so it has no excitons, no local fields and no transitions that need a phonon. These are the optical run's main settings.

```
ENCUT = 600
NBANDS = 365
ISMEAR = -5
SIGMA = 0.03
METAGGA = R2SCAN
LUSE_VDW = True
BPARAM = 11.95
CPARAM = 0.0093
ICHARG = 11
LOPTICS = True
OMEGAMAX = 120
NEDOS = 12001
CSHIFT = 1e-06
```

#### Convergence

On the 3×2×2 mesh VASP's real part begins with the static tensor:

```
  frequency dependent      REAL DIELECTRIC FUNCTION (independent particle, no local field effects) density-density
     E(ev)        X           Y           Z          XY          YZ          ZX
    0.000000    3.147607    3.195270    3.169306    0.016627   -0.027433    0.013599
```

On the 4×3×3 mesh VASP's real part begins with the static tensor:

```
  frequency dependent      REAL DIELECTRIC FUNCTION (independent particle, no local field effects) density-density
     E(ev)        X           Y           Z          XY          YZ          ZX
    0.000000    3.144654    3.194976    3.168404    0.017090   -0.028199    0.014955
```

| Mesh | Distinct points | Bands | Complete to (eV) | Least direct gap (eV) | ε₁(0) along x | Along y | Along z | Mean |
| --- | --- | --- | --- | --- | --- | --- | --- | --- |
| 3×2×2 | 8 | 368 | 23.23 | 3.055 | 3.148 | 3.195 | 3.169 | 3.171 |
| 4×3×3 | 19 | 368 | 23.18 | 3.055 | 3.145 | 3.195 | 3.168 | 3.169 |

A run is complete up to its top band's lowest level, measured from the valence top. VASP rounds the number of bands up to suit its processors, so two meshes can have unlike numbers. The finer mesh is the one used from here on. As a check, the static limit was also summed directly from the dipoles at the mesh's points, as ε = 1 + (8π e²/V) Σ w r²/ΔE, where r² is the squared dipole as a mean over x, y and z, with e² = 14.400 eV Å, V = 868.19 Å³ and w each point's weight with its spins. That gives 3.167, against 3.169 from VASP. Up to 21 eV, where both runs are complete, this sum is 3.128 on the coarser mesh and 3.127 on the finer. The table shows how this sum and the oscillator strengths build up with the transitions' energy.

| Up to (eV) | ε₁(0) so far | Electrons' worth of strength |
| --- | --- | --- |
| 4 | 1.018 | 0.16 |
| 5 | 1.072 | 0.86 |
| 6 | 1.214 | 3.71 |
| 7 | 1.490 | 10.97 |
| 8 | 1.743 | 19.94 |
| 9 | 2.009 | 32.10 |
| 10 | 2.270 | 46.98 |
| 11 | 2.499 | 62.87 |
| 12 | 2.680 | 77.85 |
| 14 | 2.894 | 100.37 |
| 16 | 3.009 | 116.42 |
| 18 | 3.075 | 128.33 |
| 20 | 3.114 | 137.18 |
| 22 | 3.137 | 143.53 |
| 24 | 3.151 | 148.05 |
| 26 | 3.158 | 150.89 |
| 28 | 3.161 | 152.09 |
| 30 | 3.162 | 152.77 |
| all | 3.167 | 157.03 |

A complete set of bands would give about the cell's 238 electrons, so 81 are missing, all in transitions above 23.18 eV. One electron's strength at the energy ΔE adds (4π e² ħ²/mV)/ΔE² = 1.59 eV²/ΔE² to the static permittivity. So the permittivity here is too low, by at most 81 × 1.59/23.18² = 0.24, and by less as far as those transitions lie higher.

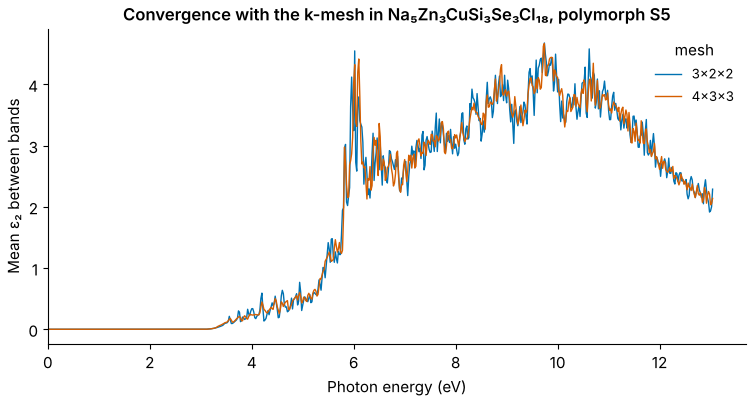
The mean ε₂ of transitions between bands on each k-mesh, as calculated, with no shift and no further smoothing.

#### The gap

The band edges were sought on the finer mesh and in a further run at the held density, at Γ and at the band edges' own points. These are VASP's levels in eV round the gap, where the edges and the least direct gap lie.

```
 k-point     1 :       0.0000    0.0000    0.0000
  band No.  band energies     occupation
    118       1.3210      2.00000
    119       1.4348      2.00000
    120       4.4895      0.00000
    121       4.9405      0.00000
```

So r²SCAN+rVV10 has the valence top at Γ and the conduction bottom at Γ, and its gap is 4.4895 − 1.4348 = 3.055 eV. The least direct gap is 3.055 eV, at Γ.

A semilocal functional tends to make gaps too narrow, so the levels were calculated again in the hybrid HSE06. A gap needs fewer k-points than a spectrum does. It was run at 500 eV on a 2×2×1 mesh, with the band edges' own points added at no weight where the mesh lacks them. r²SCAN was run first with the same settings and no rVV10, to give the starting orbitals and a gap to compare with.

```
 k-point     1 :       0.0000    0.0000    0.0000
  band No.  band energies     occupation
    118       1.3453      2.00000
    119       1.4593      2.00000
    120       4.5672      0.00000
    121       4.9758      0.00000
```

Its gap is 4.5672 − 1.4593 = 3.108 eV, and its least direct gap among these few points 3.108 eV. The hybrid then took these settings and cycles.

```
ENCUT = 500
NBANDS = 140
GGA = PE
LHFCALC = True
HFSCREEN = 0.20787
PRECFOCK = Fast
```

```
       N       E                     dE             d eps       ncg     rms          rms(c)
DAV:   1    -0.137446867999E+03   -0.13745E+03   -0.26693E+00  1872   0.295E+01    0.305E+00
DAV:   2    -0.137508103960E+03   -0.61236E-01   -0.72789E-01  1728   0.554E+00    0.327E+00
DAV:   3    -0.137506966076E+03    0.11379E-02   -0.72791E-02  1908   0.195E+00    0.258E+00
DAV:   4    -0.137504766051E+03    0.22000E-02   -0.11132E-02  1296   0.885E-01    0.196E+00
DAV:   5    -0.137504159130E+03    0.60692E-03   -0.48029E-03  1256   0.362E-01    0.148E+00
DAV:   6    -0.137503944014E+03    0.21512E-03   -0.10570E-03   844   0.154E-01    0.112E+00
DAV:   7    -0.137503832393E+03    0.11162E-03   -0.44915E-04   728   0.170E-01
   1 F= -.13750383E+03 E0= -.13750383E+03  d E =-.256414E-19
```

These are its levels at every point that was run.

```
 k-point     1 :       0.0000    0.0000    0.0000
  band No.  band energies     occupation
    118       0.3431      2.00000
    119       0.3945      2.00000
    120       4.7317      0.00000
    121       5.2594      0.00000
 k-point     2 :       0.5000    0.0000    0.0000
  band No.  band energies     occupation
    118       0.1462      2.00000
    119       0.3525      2.00000
    120       5.3626      0.00000
    121       5.4756      0.00000
 k-point     3 :       0.0000    0.5000    0.0000
  band No.  band energies     occupation
    118       0.3441      2.00000
    119       0.3969      2.00000
    120       5.1532      0.00000
    121       5.2479      0.00000
 k-point     4 :       0.5000    0.5000    0.0000
  band No.  band energies     occupation
    118       0.1521      2.00000
    119       0.3455      2.00000
    120       5.2833      0.00000
    121       5.5407      0.00000
```

The valence top lies at (0, 0.5, 0) and the conduction bottom at Γ, so the gap is 4.7317 − 0.3969 = 4.335 eV. Among these points the least direct gap is 4.337 eV, at Γ. At the same settings the hybrid thus changes the gap by +1.227 eV. Those settings, with no rVV10, a lower cutoff and fewer points, take the gap from r²SCAN+rVV10's 3.055 to 3.108 eV, which no error bar here covers. Against the gap of the spectrum's own bands, HSE06's lies 4.3348 − 3.0547 = 1.2801 eV higher. Moving all their empty levels up by that puts their least direct gap at 3.055 + 1.280 = 4.33 eV.

For an error bar both were run again on a 2×1×1 mesh. First r²SCAN, then HSE06:

```
 k-point     1 :       0.0000    0.0000    0.0000
  band No.  band energies     occupation
    118       1.3459      2.00000
    119       1.4598      2.00000
    120       4.5676      0.00000
    121       4.9762      0.00000
```

```
 k-point     1 :       0.0000    0.0000    0.0000
  band No.  band energies     occupation
    118       0.3418      2.00000
    119       0.3928      2.00000
    120       4.7342      0.00000
    121       5.2609      0.00000
```

Here the gaps are 4.5676 − 1.4598 = 3.108 eV and 4.7342 − 0.3928 = 4.341 eV, so the hybrid's change is +1.234 eV. HSE06's gaps on the two meshes differ by |4.3348 − 4.3414| = 0.0066 eV.

Heavy atoms' orbitals make up part of the band edges, so r²SCAN was also run with spinors and spin–orbit coupling, self-consistently on a 2×1×1 mesh with the band edges' own points added. Without the coupling it gave edges that are already printed above. These are the edges with it, where each level holds one electron.

```
 k-point     1 :       0.0000    0.0000    0.0000
  band No.  band energies     occupation
    235       1.3284      1.00000
    236       1.3284      1.00000
    237       1.4962      1.00000
    238       1.4962      1.00000
    239       4.5674      0.00000
    240       4.5674      0.00000
    241       4.9761      0.00000
    242       4.9761      0.00000
```

The gap goes from 4.5676 − 1.4598 = 3.108 eV to 4.5674 − 1.4962 = 3.071 eV, a change of -0.037 eV. Added to HSE06's gap, that gives 4.30 eV. The spectrum below leaves the coupling out.

#### Which transitions are allowed

A transition's oscillator strength along an axis is f = ΔE |r|² / (ħ²/2m), with r the dipole between its two states, read from VASP's file WAVEDER. It is added up over degenerate levels, for one spin. ħ²/2m is 3.810 eV Å². Here and below, physical constants are CODATA's. V1 is the highest filled band and C1 the lowest empty one. Here a transition counts as allowed if f reaches 0.05 along some axis, as forbidden if it stays under 0.001, and as weak in between. These are the lowest at the points of the further run, among those from at most the 11 highest filled bands to at most the 7 lowest empty ones, with r²SCAN+rVV10's own energies.

At Γ:

| ΔE (eV) | From | To | r² along x, y, z (Å²) | f along x | f along y | f along z | Kind |
| --- | --- | --- | --- | --- | --- | --- | --- |
| 3.055 | V1 (Cu d 85%) | C1 (Cl s 24%, Si s 17%, Zn s 15%, Cl p 12% and Se s 11%) | 0.0124, 0.0625, 0.1099 | 0.0100 | 0.0501 | 0.0881 | allowed |
| 3.168 | V2 (Cu d 82%) | C1 (Cl s 24%, Si s 17%, Zn s 15%, Cl p 12% and Se s 11%) | 0.1331, 0.0003, 0.0189 | 0.1107 | 0.0002 | 0.0157 | allowed |
| 3.506 | V1 (Cu d 85%) | C2 (Si s 35%, Cl p 21% and Se p 16%) | 0.0017, 0.0081, 0.0385 | 0.0016 | 0.0075 | 0.0354 | weak |
| 3.616 | V3 (Cu d 95%) | C1 (Cl s 24%, Si s 17%, Zn s 15%, Cl p 12% and Se s 11%) | 0.0000, 0.0004, 0.0001 | 0.0000 | 0.0004 | 0.0001 | forbidden |
| 3.620 | V2 (Cu d 82%) | C2 (Si s 35%, Cl p 21% and Se p 16%) | 0.0512, 0.0000, 0.0072 | 0.0486 | 0.0000 | 0.0068 | weak |
| 3.703 | V4 (Cu d 96%) | C1 (Cl s 24%, Si s 17%, Zn s 15%, Cl p 12% and Se s 11%) | 0.0010, 0.0023, 0.0006 | 0.0010 | 0.0022 | 0.0006 | weak |
| 3.747 | V5 (Cu d 95%) | C1 (Cl s 24%, Si s 17%, Zn s 15%, Cl p 12% and Se s 11%) | 0.0021, 0.0044, 0.0022 | 0.0021 | 0.0043 | 0.0022 | weak |
| 3.816 | V1 (Cu d 85%) | C3 (Si s 40%, Cl p 26% and Se p 18%) | 0.0004, 0.0067, 0.0000 | 0.0004 | 0.0067 | 0.0000 | weak |
| 3.875 | V1 (Cu d 85%) | C4 (Si s 31%, Cl p 24%, Se p 14% and Zn s 11%) | 0.0016, 0.0083, 0.0042 | 0.0016 | 0.0084 | 0.0042 | weak |
| 3.930 | V2 (Cu d 82%) | C3 (Si s 40%, Cl p 26% and Se p 18%) | 0.0063, 0.0037, 0.0005 | 0.0065 | 0.0039 | 0.0005 | weak |
| 3.989 | V2 (Cu d 82%) | C4 (Si s 31%, Cl p 24%, Se p 14% and Zn s 11%) | 0.0284, 0.0002, 0.0099 | 0.0298 | 0.0002 | 0.0103 | weak |
| 4.067 | V3 (Cu d 95%) | C2 (Si s 35%, Cl p 21% and Se p 16%) | 0.0044, 0.0050, 0.0057 | 0.0047 | 0.0054 | 0.0061 | weak |

The lowest transition, at Γ, goes from Cu d 85% to Cl s 24%, Si s 17%, Zn s 15%, Cl p 12% and Se s 11%. It is allowed, with f = 0.088 along z.

#### The spectrum

These are rows of VASP's imaginary part, every 0.1 eV and then every 0.5, on the 4×3×3 mesh, from just under the gap, before any shift.

```
  frequency dependent IMAGINARY DIELECTRIC FUNCTION (independent particle, no local field effects) density-density
     E(ev)      X         Y         Z        XY        YZ        ZX
    2.800000    0.000000    0.000000    0.000000    0.000000    0.000000    0.000000
    2.900000    0.000000    0.000000    0.000000    0.000000    0.000000    0.000000
    3.000000    0.000000    0.000000    0.000000    0.000000    0.000000    0.000000
    3.100000    0.000217    0.000831    0.001019    0.000404    0.000760    0.000371
    3.200000    0.002812    0.008555    0.010555    0.004175    0.007797    0.003589
    3.300000    0.017692    0.029001    0.034998    0.014392    0.024550    0.008574
    3.400000    0.053387    0.083886    0.072808    0.041528    0.049065    0.015323
    3.500000    0.120712    0.143778    0.072514    0.064803    0.027824   -0.013051
    3.600000    0.124779    0.140047    0.178844    0.023913   -0.033581   -0.030132
    3.700000    0.269037    0.081750    0.154946    0.007157   -0.002782   -0.074681
    3.800000    0.184519    0.087556    0.128180    0.029261    0.004974   -0.071311
    3.900000    0.181578    0.080914    0.260068    0.021471    0.065943   -0.033476
    4.000000    0.416634    0.073787    0.211541    0.025208    0.002737   -0.145034
    4.100000    0.312110    0.188303    0.204924    0.106145    0.029373   -0.049118
    4.200000    0.776394    0.359296    0.229326    0.302831   -0.082627   -0.078048
    4.300000    0.338535    0.211853    0.227397    0.076881   -0.015294    0.000091
    4.400000    0.339538    0.437504    0.246531    0.130760   -0.038004    0.035164
    4.500000    0.328887    0.582144    0.171651    0.291652   -0.075059   -0.044847
    4.600000    0.406716    0.626237    0.311030    0.256773    0.017120    0.054867
    4.700000    0.711718    0.397843    0.463099    0.061516    0.138393    0.044668
    4.800000    0.493076    0.425620    0.472140   -0.069067    0.050751   -0.062312
    4.900000    0.397926    0.423157    0.562603    0.050033    0.143943    0.018989
    5.000000    0.394033    0.574228    0.450395    0.044379   -0.031474    0.060697
    5.100000    0.549193    0.533325    0.540849    0.066899   -0.102371    0.011622
    5.200000    0.545203    0.630022    0.639729    0.073284   -0.030407    0.083832
    5.300000    0.508028    0.565782    0.619950    0.061442   -0.001164    0.077630
    5.400000    0.809560    0.942781    1.118660    0.121429   -0.231575    0.195480
    5.500000    1.061281    0.984649    1.613220   -0.201188   -0.098488    0.034147
    5.600000    0.876018    1.155562    1.324516   -0.068773   -0.109815    0.092209
    5.700000    1.012501    1.518456    1.456625   -0.234490   -0.473313    0.239579
    5.800000    1.244053    2.604121    1.375685   -0.325330   -0.430287    0.129835
    5.900000    1.697727    2.879194    1.671745    0.650777   -1.029833   -0.095580
    6.000000    1.454415    5.444180    4.887170   -0.344874   -3.174914    0.499903
    6.100000    1.572577    5.327701    6.759323   -0.707960   -2.988817    1.453934
    6.200000    1.808455    2.794087    3.151367   -0.342171   -1.164216    0.688751
    6.300000    1.628862    3.274909    2.485351   -0.325050   -1.095038    0.572639
    6.400000    3.470331    3.306171    3.305082   -0.403901   -0.697782    1.461978
    6.500000    2.606793    5.345191    3.139726    0.005450   -0.042395    0.846566
    6.600000    2.410855    3.511502    2.336389   -0.187400   -0.153599    0.425768
    6.700000    2.080401    3.536500    2.455390   -0.293765   -0.023437    0.086492
    6.800000    1.844780    2.939357    2.384416   -0.258837    0.088989   -0.044769
    6.900000    1.911883    2.717536    2.215404   -0.450690    0.267305   -0.104864
    7.000000    2.628951    3.093686    2.582865   -0.241366    0.163788   -0.148074
    7.100000    3.051871    2.759480    2.327878    0.089517    0.232870    0.097571
    7.200000    2.705735    2.663748    2.475941    0.045779    0.335007   -0.195963
    7.300000    3.169506    2.845079    2.818443    0.256193    0.526044   -0.348488
    7.400000    3.219330    3.069934    2.743679   -0.151367    0.532954   -0.275029
    7.500000    3.540894    2.558003    2.811222    0.026235    0.289156   -0.336401
    7.600000    3.437201    2.733923    2.570456    0.299685    0.387763   -0.090767
    7.700000    3.960325    2.814650    2.779902    0.451254    0.128926   -0.066392
    7.800000    3.532254    2.525385    2.662317    0.146298    0.229429    0.023951
    7.900000    3.635352    2.923266    2.822264   -0.018835    0.330480    0.121589
    8.000000    3.558985    2.834654    3.000391    0.226701    0.181793   -0.171177
    8.100000    3.393983    2.991412    3.239649    0.109206   -0.046117   -0.050721
    8.200000    3.396280    2.893720    3.039185    0.224690    0.196047   -0.317246
    8.300000    4.210126    3.304372    2.982721    0.569378   -0.075446   -0.360736
    8.400000    3.844745    3.324001    3.381059    0.414086    0.289016   -0.046615
    8.500000    3.497468    3.388409    3.079707    0.308339    0.348975   -0.016160
    8.600000    4.367145    3.256900    3.585177    0.301789    0.235000    0.076925
    8.700000    4.115963    3.607847    3.425657    0.289194    0.427572    0.253985
    8.800000    3.860138    3.772835    3.203566    0.071479    0.113944   -0.006349
    8.900000    4.371940    4.523831    4.419183    0.068761    0.145644   -0.421054
    9.000000    3.863243    3.514044    3.938956    0.236155    0.376117   -0.083259
    9.100000    3.433688    3.385479    3.661987    0.044000    0.174325   -0.258076
    9.200000    3.371198    3.391599    3.678977    0.077693   -0.096840   -0.084177
    9.300000    3.343721    3.351703    3.740569    0.012411    0.030462    0.052860
    9.400000    3.551887    3.151463    3.905843    0.130123    0.527927   -0.074335
    9.500000    4.238271    3.373669    4.279057    0.193739    0.362302    0.237094
    9.600000    4.026731    3.497125    4.012865    0.148755    0.712660   -0.038782
    9.700000    4.941983    3.312130    4.402657   -0.062811    0.430981   -0.163849
    9.800000    5.072112    3.564011    4.380705    0.013935    0.457541   -0.200512
    9.900000    4.924515    3.608118    4.718225   -0.400753    0.506259   -0.453926
   10.000000    4.133436    3.642440    4.788975   -0.070563    0.339650   -0.213117
   10.100000    3.752602    3.723559    4.018744   -0.106113    0.134346   -0.189584
   10.200000    3.510964    3.591677    3.396031   -0.088369    0.066267   -0.187567
   10.300000    3.632818    3.678913    3.569759   -0.011816    0.024402   -0.046242
   10.400000    3.903377    3.521761    3.791086   -0.111907    0.076981   -0.093317
   10.500000    3.876657    3.698958    3.710646    0.211667   -0.101724   -0.287356
   10.600000    3.992670    3.649634    3.900957   -0.183847    0.018069   -0.334879
   10.700000    4.771830    4.398119    3.900224   -0.175283    0.045402   -0.305517
   10.800000    4.113198    3.521602    3.449112   -0.021324    0.064483   -0.281818
   10.900000    3.885267    3.447802    3.973010    0.257437    0.053474   -0.065715
   11.000000    3.873100    3.375983    3.665508    0.103445    0.013432   -0.090333
   11.100000    3.878438    3.504382    3.709891    0.145554    0.261910   -0.085034
   11.200000    3.976356    3.118986    3.806056    0.147761    0.224294   -0.092654
   11.300000    3.594850    3.063749    3.169466    0.142262    0.165829   -0.085651
   11.400000    3.740203    3.304084    3.881606   -0.061851    0.512859   -0.125559
   11.500000    3.493502    2.986258    3.244291    0.099379    0.284935    0.012119
   11.600000    3.268209    3.031298    3.161051    0.164815    0.182566   -0.047449
   11.700000    3.284463    2.794493    3.119979    0.081177    0.334082   -0.040235
   11.800000    3.025664    2.599285    2.892887    0.047452    0.182553   -0.000417
   11.900000    3.595989    2.790045    2.929388   -0.037538    0.096113    0.092129
   12.000000    2.855919    2.450357    2.564660    0.034577    0.100332   -0.104639
   12.100000    2.891007    2.561508    2.745011    0.158659   -0.007129   -0.031159
   12.200000    2.906699    2.523225    2.617631    0.146841   -0.061959    0.008148
   12.300000    2.592709    2.434541    2.585376    0.245833   -0.019336   -0.013226
   12.400000    2.394119    2.376431    2.465357    0.153850   -0.025585   -0.040178
   12.500000    2.581478    2.456432    2.312668    0.092096    0.039981   -0.029902
   12.600000    2.348952    2.372220    2.278592    0.109691   -0.029028   -0.094640
   12.700000    2.109020    2.215029    2.069162    0.066158   -0.061285   -0.010738
   12.800000    2.319963    2.115626    2.282616    0.074174    0.018163   -0.004922
   12.900000    2.270405    2.315919    2.263226    0.010670   -0.047769   -0.029969
   13.000000    1.959058    2.042638    1.877680    0.078896   -0.053599    0.009105
   13.500000    1.887603    2.012241    2.017162   -0.134780   -0.023696   -0.011017
   14.000000    1.574777    1.768229    1.698049   -0.016447   -0.042167    0.004484
   14.500000    1.456588    1.765380    1.566774   -0.037681   -0.159775    0.003935
   15.000000    1.256378    1.367635    1.263495   -0.029947   -0.070724    0.021837
   15.500000    1.086268    1.250147    1.218678   -0.015250   -0.029892    0.052835
   16.000000    0.957531    1.028477    1.050362   -0.065504   -0.020401    0.009606
   16.500000    0.934179    0.966763    0.960172   -0.042096   -0.021744   -0.025723
   17.000000    0.819889    0.860390    0.821215    0.008679   -0.063092    0.031137
   17.500000    0.781606    0.796453    0.770685    0.001488   -0.017312    0.000870
   18.000000    0.711173    0.743352    0.713186   -0.007128   -0.030213    0.015526
   18.500000    0.699116    0.681968    0.694607    0.003524   -0.012731    0.025628
   19.000000    0.584760    0.543633    0.605515    0.007547   -0.018740   -0.009535
   19.500000    0.503147    0.539419    0.571529    0.001006   -0.017231    0.002186
   20.000000    0.462720    0.474216    0.486627    0.001591    0.012560    0.008598
   20.500000    0.399595    0.411660    0.405668   -0.009310   -0.004474    0.007967
   21.000000    0.367394    0.398152    0.390583   -0.015798    0.002249    0.019880
   21.500000    0.337529    0.364069    0.333212    0.004291   -0.000434    0.013336
   22.000000    0.320369    0.325754    0.306774   -0.009788   -0.008652    0.011866
   22.500000    0.268565    0.287040    0.274634   -0.012028   -0.000563    0.007313
   23.000000    0.232141    0.231668    0.231927   -0.001090   -0.008669    0.003346
```

Every transition under 30 eV was moved up by the 1.280 eV that brings the gap to HSE06's, with its dipole kept, and ε₁ was found again. That takes the mean static permittivity from 3.17 to 2.90, with principal values from 2.86 to 2.93.

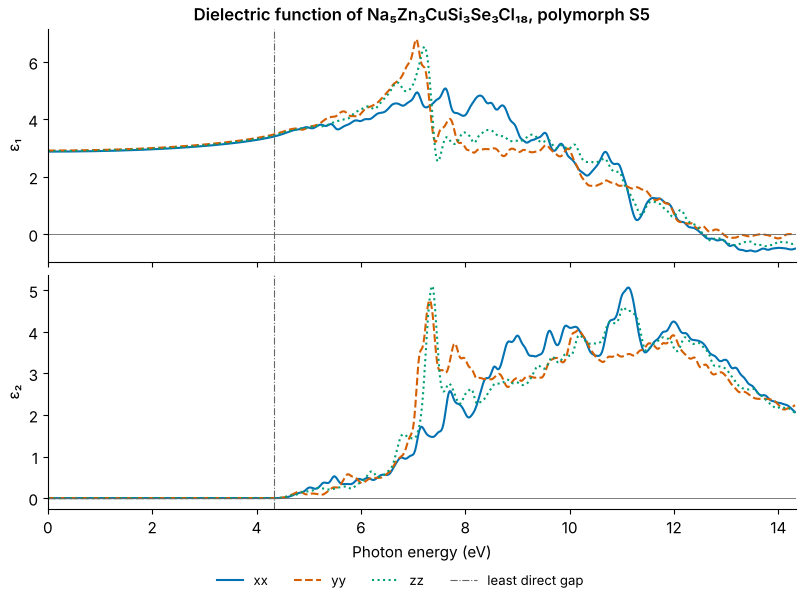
The real (top) and imaginary (bottom) diagonal parts of the dielectric tensor from independent transitions in r²SCAN+rVV10, moved up by 1.28 eV to HSE06's gap, smoothed by 0.05 eV.

The table gives the tensor that results, in the axes above, each value as a mean over 0.02 eV. The complex index is n + ik = √ε, the absorption coefficient is α = 4πk/λ, and the reflectance face on is |(√ε − 1)/(√ε + 1)|². In the table n, k and α are those of the mean of the tensor's diagonal, and R is the mean over its three principal polarisations.

| Energy (eV) | ε₁ xx | ε₁ yy | ε₁ zz | ε₁ xy | ε₁ xz | ε₁ yz | ε₂ xx | ε₂ yy | ε₂ zz | ε₂ xy | ε₂ xz | ε₂ yz | n | k | α (1/µm) | R (%) |
| --- | --- | --- | --- | --- | --- | --- | --- | --- | --- | --- | --- | --- | --- | --- | --- | --- |
| 0.0 | 2.88 | 2.92 | 2.90 | 0.01 | 0.01 | -0.02 | 0.00 | 0.00 | 0.00 | 0.00 | 0.00 | 0.00 | 1.702 | 0.000 | 0.00 | 6.7 |
| 0.5 | 2.88 | 2.92 | 2.90 | 0.01 | 0.01 | -0.02 | 0.00 | 0.00 | 0.00 | 0.00 | 0.00 | 0.00 | 1.703 | 0.000 | 0.00 | 6.8 |
| 1.0 | 2.90 | 2.94 | 2.92 | 0.01 | 0.01 | -0.02 | 0.00 | 0.00 | 0.00 | 0.00 | 0.00 | 0.00 | 1.708 | 0.000 | 0.00 | 6.8 |
| 1.5 | 2.92 | 2.96 | 2.94 | 0.01 | 0.01 | -0.02 | 0.00 | 0.00 | 0.00 | 0.00 | 0.00 | 0.00 | 1.715 | 0.000 | 0.00 | 6.9 |
| 2.0 | 2.96 | 3.00 | 2.98 | 0.02 | 0.01 | -0.02 | 0.00 | 0.00 | 0.00 | 0.00 | 0.00 | 0.00 | 1.726 | 0.000 | 0.00 | 7.1 |
| 2.5 | 3.01 | 3.05 | 3.03 | 0.02 | 0.01 | -0.03 | 0.00 | 0.00 | 0.00 | 0.00 | 0.00 | 0.00 | 1.741 | 0.000 | 0.00 | 7.3 |
| 3.0 | 3.07 | 3.13 | 3.10 | 0.02 | 0.01 | -0.03 | 0.00 | 0.00 | 0.00 | 0.00 | 0.00 | 0.00 | 1.761 | 0.000 | 0.00 | 7.6 |
| 3.4 | 3.14 | 3.20 | 3.17 | 0.02 | 0.02 | -0.03 | 0.00 | 0.00 | 0.00 | 0.00 | 0.00 | 0.00 | 1.781 | 0.000 | 0.00 | 7.9 |
| 3.5 | 3.16 | 3.22 | 3.19 | 0.02 | 0.02 | -0.03 | 0.00 | 0.00 | 0.00 | 0.00 | 0.00 | 0.00 | 1.786 | 0.000 | 0.00 | 8.0 |
| 3.6 | 3.18 | 3.24 | 3.21 | 0.02 | 0.02 | -0.04 | 0.00 | 0.00 | 0.00 | 0.00 | 0.00 | 0.00 | 1.793 | 0.000 | 0.00 | 8.1 |
| 3.7 | 3.21 | 3.27 | 3.24 | 0.02 | 0.02 | -0.04 | 0.00 | 0.00 | 0.00 | 0.00 | 0.00 | 0.00 | 1.799 | 0.000 | 0.00 | 8.1 |
| 3.8 | 3.23 | 3.29 | 3.26 | 0.03 | 0.02 | -0.04 | 0.00 | 0.00 | 0.00 | 0.00 | 0.00 | 0.00 | 1.806 | 0.000 | 0.00 | 8.3 |
| 3.9 | 3.26 | 3.32 | 3.29 | 0.03 | 0.02 | -0.04 | 0.00 | 0.00 | 0.00 | 0.00 | 0.00 | 0.00 | 1.814 | 0.000 | 0.00 | 8.4 |
| 4.0 | 3.29 | 3.35 | 3.32 | 0.03 | 0.02 | -0.04 | 0.00 | 0.00 | 0.00 | 0.00 | 0.00 | 0.00 | 1.822 | 0.000 | 0.00 | 8.5 |
| 4.1 | 3.32 | 3.38 | 3.35 | 0.03 | 0.02 | -0.04 | 0.00 | 0.00 | 0.00 | 0.00 | 0.00 | 0.00 | 1.830 | 0.000 | 0.00 | 8.6 |
| 4.2 | 3.35 | 3.42 | 3.38 | 0.03 | 0.02 | -0.04 | 0.00 | 0.00 | 0.00 | 0.00 | 0.00 | 0.00 | 1.840 | 0.000 | 0.00 | 8.7 |
| 4.3 | 3.39 | 3.46 | 3.42 | 0.04 | 0.02 | -0.04 | 0.00 | 0.00 | 0.00 | 0.00 | 0.00 | 0.00 | 1.851 | 0.000 | 0.00 | 8.9 |
| 4.4 | 3.43 | 3.51 | 3.47 | 0.05 | 0.02 | -0.04 | 0.00 | 0.00 | 0.00 | 0.00 | 0.00 | 0.00 | 1.863 | 0.000 | 0.02 | 9.1 |
| 4.5 | 3.49 | 3.57 | 3.53 | 0.06 | 0.02 | -0.03 | 0.00 | 0.01 | 0.01 | 0.01 | 0.00 | 0.01 | 1.878 | 0.003 | 0.12 | 9.3 |
| 4.6 | 3.56 | 3.64 | 3.59 | 0.07 | 0.01 | -0.03 | 0.02 | 0.04 | 0.05 | 0.02 | 0.01 | 0.03 | 1.896 | 0.010 | 0.47 | 9.6 |
| 4.7 | 3.63 | 3.68 | 3.61 | 0.06 | -0.02 | -0.08 | 0.07 | 0.09 | 0.08 | 0.05 | 0.01 | 0.05 | 1.908 | 0.021 | 0.99 | 9.8 |
| 4.8 | 3.65 | 3.70 | 3.69 | 0.03 | -0.03 | -0.12 | 0.13 | 0.16 | 0.08 | 0.06 | -0.02 | 0.01 | 1.918 | 0.031 | 1.52 | 9.9 |
| 4.9 | 3.70 | 3.60 | 3.68 | 0.01 | -0.02 | -0.06 | 0.12 | 0.07 | 0.16 | 0.01 | -0.02 | -0.02 | 1.913 | 0.031 | 1.52 | 9.8 |
| 5.0 | 3.72 | 3.76 | 3.73 | 0.07 | -0.01 | -0.06 | 0.29 | 0.10 | 0.16 | 0.02 | -0.08 | 0.00 | 1.934 | 0.047 | 2.39 | 10.2 |
| 5.1 | 3.71 | 3.79 | 3.82 | 0.06 | 0.05 | -0.04 | 0.19 | 0.09 | 0.14 | 0.04 | -0.07 | 0.00 | 1.943 | 0.036 | 1.85 | 10.3 |
| 5.2 | 3.86 | 3.83 | 3.76 | 0.05 | -0.02 | -0.12 | 0.18 | 0.07 | 0.24 | 0.02 | -0.04 | 0.05 | 1.954 | 0.042 | 2.22 | 10.4 |
| 5.3 | 3.75 | 3.99 | 3.77 | 0.10 | 0.09 | -0.12 | 0.40 | 0.08 | 0.21 | 0.04 | -0.14 | 0.00 | 1.960 | 0.059 | 3.17 | 10.6 |
| 5.4 | 3.82 | 4.07 | 3.83 | 0.12 | 0.10 | -0.17 | 0.30 | 0.21 | 0.20 | 0.13 | -0.05 | 0.02 | 1.977 | 0.060 | 3.26 | 10.8 |
| 5.5 | 3.61 | 4.03 | 3.92 | -0.08 | 0.13 | -0.10 | 0.66 | 0.27 | 0.25 | 0.16 | -0.04 | -0.08 | 1.965 | 0.100 | 5.58 | 10.8 |
| 5.6 | 3.67 | 4.26 | 4.00 | 0.06 | 0.16 | -0.11 | 0.32 | 0.24 | 0.30 | 0.09 | 0.02 | 0.00 | 1.995 | 0.071 | 4.03 | 11.1 |
| 5.7 | 3.79 | 4.33 | 4.07 | 0.10 | 0.07 | -0.13 | 0.28 | 0.44 | 0.26 | 0.17 | 0.02 | -0.03 | 2.017 | 0.081 | 4.66 | 11.4 |
| 5.8 | 3.82 | 3.99 | 4.07 | -0.16 | 0.16 | -0.02 | 0.31 | 0.48 | 0.15 | 0.24 | -0.02 | -0.05 | 1.992 | 0.079 | 4.66 | 11.1 |
| 5.9 | 3.98 | 4.06 | 4.26 | -0.24 | 0.13 | -0.03 | 0.39 | 0.46 | 0.27 | 0.18 | 0.07 | 0.04 | 2.027 | 0.092 | 5.49 | 11.6 |
| 6.0 | 3.80 | 4.16 | 4.30 | -0.23 | 0.03 | -0.15 | 0.35 | 0.29 | 0.34 | -0.03 | 0.00 | 0.05 | 2.023 | 0.081 | 4.95 | 11.5 |
| 6.1 | 4.04 | 4.39 | 4.47 | -0.03 | 0.17 | -0.13 | 0.53 | 0.43 | 0.50 | -0.04 | -0.05 | 0.07 | 2.077 | 0.116 | 7.20 | 12.4 |
| 6.2 | 4.04 | 4.47 | 4.51 | -0.08 | 0.23 | -0.34 | 0.43 | 0.49 | 0.72 | 0.06 | 0.11 | 0.14 | 2.087 | 0.132 | 8.28 | 12.5 |
| 6.3 | 4.24 | 4.53 | 4.42 | -0.06 | 0.04 | -0.34 | 0.50 | 0.57 | 0.50 | 0.05 | 0.01 | -0.08 | 2.101 | 0.125 | 7.98 | 12.7 |
| 6.4 | 4.24 | 4.71 | 4.61 | -0.06 | 0.18 | -0.21 | 0.67 | 0.53 | 0.56 | 0.12 | -0.02 | 0.01 | 2.131 | 0.138 | 8.94 | 13.2 |
| 6.5 | 4.33 | 4.94 | 4.86 | -0.15 | 0.16 | -0.37 | 0.56 | 0.67 | 0.68 | 0.08 | 0.06 | -0.03 | 2.175 | 0.146 | 9.64 | 13.8 |
| 6.6 | 4.65 | 5.27 | 5.14 | -0.10 | 0.24 | -0.46 | 0.68 | 0.68 | 0.73 | 0.18 | 0.05 | -0.04 | 2.246 | 0.155 | 10.40 | 14.9 |
| 6.7 | 4.61 | 5.32 | 5.37 | -0.54 | 0.13 | -0.33 | 0.86 | 0.92 | 1.13 | 0.02 | 0.14 | -0.07 | 2.268 | 0.215 | 14.58 | 15.4 |
| 6.8 | 4.40 | 5.52 | 5.04 | -0.11 | 0.28 | -0.60 | 1.01 | 1.06 | 1.71 | -0.19 | 0.17 | -0.17 | 2.250 | 0.280 | 19.31 | 15.3 |
| 6.9 | 4.65 | 6.09 | 5.11 | -0.20 | 0.20 | -0.87 | 0.95 | 1.51 | 1.52 | -0.08 | 0.10 | -0.31 | 2.316 | 0.286 | 20.03 | 16.2 |
| 7.0 | 4.64 | 6.15 | 5.20 | -0.10 | 0.23 | -0.72 | 1.06 | 1.60 | 1.59 | -0.24 | 0.27 | -0.51 | 2.329 | 0.304 | 21.58 | 16.5 |
| 7.1 | 5.22 | 7.22 | 5.83 | 0.34 | 0.08 | -1.19 | 1.95 | 5.16 | 1.81 | -0.48 | 0.03 | -0.65 | 2.536 | 0.586 | 42.15 | 20.7 |
| 7.2 | 4.40 | 6.08 | 6.84 | -0.63 | 0.62 | -1.40 | 1.74 | 3.67 | 2.63 | 0.30 | 0.13 | -1.69 | 2.464 | 0.544 | 39.72 | 19.3 |
| 7.3 | 4.46 | 4.38 | 5.33 | -0.70 | 0.72 | 0.25 | 1.61 | 5.80 | 5.55 | -0.77 | 0.92 | -3.58 | 2.359 | 0.916 | 67.77 | 21.9 |
| 7.4 | 4.50 | 2.57 | 2.47 | -0.01 | -0.08 | 1.49 | 1.50 | 4.43 | 5.53 | -0.77 | 1.18 | -2.21 | 2.018 | 0.947 | 71.02 | 21.4 |
| 7.5 | 4.60 | 3.81 | 2.25 | 0.18 | -0.15 | 1.20 | 1.87 | 3.18 | 2.91 | -0.21 | 0.63 | -1.08 | 1.999 | 0.664 | 50.48 | 17.3 |
| 7.6 | 5.17 | 3.45 | 3.24 | 0.08 | 0.11 | 1.36 | 2.06 | 3.12 | 2.79 | -0.37 | 0.84 | -1.18 | 2.087 | 0.636 | 49.00 | 17.9 |
| 7.7 | 4.58 | 4.08 | 3.13 | 0.33 | -0.55 | 1.40 | 2.76 | 3.37 | 2.89 | -0.38 | 1.06 | -0.49 | 2.107 | 0.714 | 55.69 | 18.5 |
| 7.8 | 4.12 | 3.11 | 2.89 | 0.21 | -0.91 | 1.01 | 2.39 | 4.27 | 2.77 | 0.04 | 0.56 | -0.08 | 1.998 | 0.787 | 62.21 | 18.1 |
| 7.9 | 4.10 | 3.04 | 3.34 | 0.14 | -0.86 | 1.11 | 2.20 | 2.99 | 2.10 | -0.05 | 0.17 | -0.04 | 1.969 | 0.618 | 49.45 | 15.2 |
| 8.0 | 4.04 | 2.89 | 3.61 | 0.03 | -0.70 | 1.15 | 2.15 | 3.69 | 2.73 | -0.31 | 0.06 | 0.09 | 2.006 | 0.712 | 57.76 | 16.7 |
| 8.1 | 4.57 | 3.22 | 3.74 | 0.09 | -0.64 | 1.17 | 1.98 | 3.11 | 2.52 | -0.24 | -0.11 | 0.25 | 2.055 | 0.617 | 50.66 | 15.9 |
| 8.2 | 4.87 | 2.89 | 3.10 | 0.40 | -0.41 | 0.59 | 2.12 | 2.59 | 2.01 | -0.40 | -0.12 | 0.27 | 1.985 | 0.564 | 46.84 | 14.3 |
| 8.3 | 4.77 | 2.75 | 3.24 | 0.58 | -0.36 | 0.66 | 2.59 | 2.86 | 2.33 | -0.15 | -0.22 | 0.13 | 2.002 | 0.648 | 54.55 | 15.5 |
| 8.4 | 4.39 | 2.97 | 3.62 | 0.36 | -0.34 | 0.80 | 3.15 | 2.90 | 2.48 | 0.06 | 0.16 | 0.38 | 2.036 | 0.698 | 59.42 | 16.2 |
| 8.5 | 4.81 | 3.03 | 3.69 | 0.39 | -0.39 | 0.84 | 2.74 | 2.77 | 2.47 | 0.17 | -0.09 | 0.47 | 2.064 | 0.645 | 55.55 | 15.8 |
| 8.6 | 4.10 | 3.00 | 3.40 | 0.22 | -0.20 | 0.55 | 2.91 | 2.91 | 2.68 | 0.18 | -0.34 | 0.57 | 2.001 | 0.708 | 61.68 | 15.7 |
| 8.7 | 4.55 | 2.69 | 3.39 | 0.56 | -0.20 | 0.22 | 3.06 | 2.80 | 2.66 | 0.07 | -0.28 | 0.56 | 2.010 | 0.706 | 62.28 | 15.9 |
| 8.8 | 4.41 | 2.78 | 3.35 | 0.39 | -0.07 | 0.19 | 3.99 | 2.53 | 3.03 | 0.02 | -0.28 | 0.35 | 2.032 | 0.783 | 69.87 | 16.9 |
| 8.9 | 3.98 | 3.01 | 3.30 | 0.37 | 0.00 | 0.04 | 3.81 | 2.95 | 2.73 | 0.46 | -0.17 | 0.19 | 2.012 | 0.786 | 70.93 | 16.8 |
| 9.0 | 3.71 | 2.98 | 3.34 | -0.03 | 0.00 | 0.16 | 4.19 | 3.08 | 2.87 | 0.51 | -0.03 | 0.13 | 2.012 | 0.840 | 76.63 | 17.6 |
| 9.1 | 3.48 | 3.20 | 3.34 | -0.01 | -0.05 | 0.24 | 3.58 | 2.71 | 2.70 | 0.14 | 0.01 | 0.33 | 1.978 | 0.757 | 69.79 | 16.1 |
| 9.2 | 3.03 | 2.89 | 3.34 | 0.12 | -0.15 | 0.04 | 3.34 | 2.84 | 2.70 | -0.05 | 0.13 | 0.24 | 1.919 | 0.771 | 71.90 | 15.8 |
| 9.3 | 3.23 | 2.83 | 3.41 | 0.11 | -0.22 | 0.01 | 3.56 | 2.94 | 3.02 | 0.10 | -0.12 | 0.16 | 1.953 | 0.812 | 76.57 | 16.7 |
| 9.4 | 3.44 | 2.82 | 3.23 | 0.15 | -0.23 | 0.31 | 3.65 | 3.13 | 3.35 | 0.07 | -0.13 | 0.00 | 1.973 | 0.855 | 81.50 | 17.6 |
| 9.5 | 3.56 | 3.02 | 3.24 | 0.31 | -0.11 | 0.17 | 3.45 | 2.85 | 3.04 | 0.25 | -0.24 | 0.18 | 1.974 | 0.789 | 75.93 | 16.5 |
| 9.6 | 3.25 | 3.01 | 3.39 | 0.21 | 0.15 | 0.36 | 4.33 | 3.34 | 3.20 | 0.51 | -0.18 | 0.01 | 2.008 | 0.903 | 87.84 | 18.5 |
| 9.7 | 2.85 | 2.85 | 2.97 | -0.12 | 0.07 | 0.27 | 3.87 | 3.37 | 3.38 | 0.42 | -0.04 | 0.28 | 1.931 | 0.917 | 90.14 | 18.1 |
| 9.8 | 3.22 | 2.69 | 3.14 | -0.12 | 0.02 | 0.32 | 3.58 | 3.28 | 3.16 | 0.29 | -0.01 | 0.37 | 1.939 | 0.861 | 85.55 | 17.3 |
| 9.9 | 2.87 | 2.85 | 3.10 | -0.19 | -0.02 | 0.24 | 4.61 | 3.19 | 3.68 | 0.20 | -0.01 | 0.32 | 1.971 | 0.971 | 97.42 | 19.2 |
| 10.0 | 2.63 | 3.06 | 2.94 | -0.25 | -0.18 | -0.09 | 3.94 | 3.69 | 3.39 | 0.23 | 0.22 | 0.34 | 1.942 | 0.946 | 95.87 | 18.8 |
| 10.1 | 2.55 | 2.37 | 3.36 | -0.22 | -0.43 | 0.17 | 4.10 | 3.60 | 3.65 | 0.08 | -0.16 | 0.08 | 1.929 | 0.981 | 100.43 | 19.3 |
| 10.2 | 2.01 | 1.86 | 2.51 | -0.02 | -0.03 | 0.30 | 3.80 | 3.84 | 3.91 | 0.07 | -0.30 | 0.31 | 1.806 | 1.065 | 110.15 | 19.8 |
| 10.3 | 2.03 | 2.11 | 2.44 | -0.20 | -0.03 | 0.02 | 3.91 | 3.90 | 3.80 | 0.12 | 0.04 | 0.40 | 1.822 | 1.062 | 110.87 | 19.8 |
| 10.4 | 2.13 | 1.79 | 2.57 | -0.13 | 0.08 | -0.06 | 3.35 | 3.38 | 3.66 | 0.09 | -0.14 | 0.24 | 1.767 | 0.980 | 103.30 | 18.0 |
| 10.5 | 2.36 | 1.62 | 2.43 | -0.09 | 0.06 | 0.30 | 3.32 | 3.17 | 3.56 | 0.04 | -0.04 | 0.02 | 1.748 | 0.958 | 101.95 | 17.6 |
| 10.6 | 2.61 | 1.68 | 2.46 | -0.11 | -0.04 | 0.41 | 3.24 | 3.16 | 3.57 | 0.01 | 0.06 | 0.04 | 1.770 | 0.939 | 100.92 | 17.5 |
| 10.7 | 3.13 | 1.99 | 2.74 | -0.04 | 0.15 | 0.40 | 3.94 | 3.41 | 4.18 | 0.10 | 0.09 | 0.49 | 1.907 | 1.008 | 109.31 | 19.5 |
| 10.8 | 2.46 | 1.69 | 2.14 | -0.22 | -0.33 | 0.32 | 4.20 | 3.43 | 4.24 | 0.11 | 0.26 | 0.48 | 1.813 | 1.092 | 119.55 | 20.4 |
| 10.9 | 2.53 | 1.72 | 2.14 | -0.16 | -0.27 | -0.06 | 4.28 | 3.72 | 4.32 | 0.28 | 0.16 | 0.86 | 1.838 | 1.118 | 123.51 | 20.9 |
| 11.0 | 2.29 | 1.78 | 2.32 | -0.40 | -0.70 | 0.04 | 5.37 | 3.51 | 4.98 | -0.18 | -0.57 | 0.69 | 1.900 | 1.216 | 135.61 | 23.0 |
| 11.1 | 1.81 | 1.66 | 1.61 | -0.31 | -0.22 | -0.08 | 5.16 | 3.44 | 4.35 | -0.06 | -0.37 | 0.43 | 1.779 | 1.213 | 136.45 | 22.4 |
| 11.2 | 0.91 | 1.49 | 1.07 | 0.07 | 0.16 | -0.34 | 4.60 | 3.34 | 4.23 | -0.23 | -0.34 | 0.45 | 1.639 | 1.238 | 140.52 | 22.7 |
| 11.3 | 0.43 | 1.64 | 0.66 | -0.02 | 0.25 | -0.32 | 3.94 | 3.45 | 4.33 | -0.17 | -0.09 | 0.50 | 1.569 | 1.245 | 142.60 | 23.2 |
| 11.4 | 0.61 | 1.37 | 0.35 | 0.05 | 0.02 | -0.46 | 3.43 | 3.44 | 3.61 | -0.05 | -0.20 | 0.11 | 1.476 | 1.184 | 136.77 | 22.0 |
| 11.5 | 1.18 | 1.54 | 1.19 | 0.11 | 0.05 | -0.26 | 3.67 | 3.81 | 3.62 | -0.09 | -0.15 | 0.03 | 1.617 | 1.145 | 133.42 | 20.8 |
| 11.6 | 1.39 | 1.27 | 1.21 | -0.04 | 0.08 | -0.37 | 3.87 | 3.81 | 3.81 | -0.07 | 0.06 | -0.03 | 1.633 | 1.173 | 137.89 | 21.5 |
| 11.7 | 1.18 | 1.17 | 1.09 | 0.12 | -0.16 | -0.21 | 3.81 | 3.40 | 3.74 | -0.19 | 0.05 | 0.05 | 1.578 | 1.157 | 137.24 | 21.0 |
| 11.8 | 1.18 | 1.11 | 0.95 | 0.08 | -0.12 | -0.03 | 4.13 | 3.93 | 4.15 | 0.23 | -0.27 | -0.17 | 1.627 | 1.251 | 149.67 | 23.1 |
| 11.9 | 1.22 | 1.18 | 0.81 | 0.01 | 0.05 | -0.08 | 4.12 | 3.95 | 4.11 | -0.13 | -0.34 | 0.01 | 1.623 | 1.251 | 150.86 | 23.1 |
| 12.0 | 0.45 | 0.52 | 0.32 | 0.08 | 0.21 | 0.16 | 4.32 | 3.95 | 3.35 | -0.12 | -0.19 | 0.17 | 1.471 | 1.317 | 160.14 | 24.9 |
| 12.1 | 0.27 | 0.42 | 0.79 | 0.20 | 0.18 | -0.09 | 3.98 | 3.51 | 3.34 | -0.01 | -0.21 | 0.02 | 1.438 | 1.255 | 153.91 | 23.5 |
| 12.2 | 0.44 | 0.36 | 0.62 | 0.15 | 0.07 | -0.08 | 3.99 | 3.44 | 4.07 | 0.27 | -0.05 | -0.02 | 1.472 | 1.302 | 160.98 | 24.6 |
| 12.3 | 0.13 | 0.31 | 0.47 | -0.09 | 0.15 | 0.30 | 3.67 | 3.26 | 3.80 | 0.07 | 0.00 | 0.21 | 1.394 | 1.282 | 159.82 | 24.5 |
| 12.4 | 0.10 | 0.32 | 0.37 | 0.12 | 0.11 | -0.07 | 3.74 | 3.62 | 3.64 | 0.16 | -0.08 | 0.25 | 1.403 | 1.307 | 164.31 | 25.0 |
| 12.5 | -0.03 | 0.23 | 0.17 | 0.09 | 0.15 | 0.00 | 3.70 | 2.90 | 3.61 | 0.15 | -0.03 | 0.21 | 1.329 | 1.280 | 162.13 | 24.7 |
| 12.6 | -0.10 | 0.32 | 0.15 | -0.05 | 0.15 | 0.18 | 3.69 | 3.32 | 3.43 | 0.13 | -0.12 | 0.31 | 1.342 | 1.296 | 165.51 | 25.1 |
| 12.7 | -0.26 | -0.06 | -0.53 | 0.00 | 0.14 | -0.22 | 3.49 | 3.10 | 3.48 | -0.03 | -0.05 | 0.37 | 1.242 | 1.352 | 173.97 | 27.4 |
| 12.8 | -0.20 | 0.24 | -0.02 | -0.06 | 0.07 | -0.11 | 3.29 | 2.83 | 3.10 | 0.06 | -0.02 | 0.31 | 1.241 | 1.237 | 160.54 | 24.1 |
| 12.9 | -0.02 | 0.22 | -0.03 | -0.07 | 0.09 | -0.15 | 3.11 | 2.96 | 3.05 | 0.13 | -0.04 | 0.31 | 1.244 | 1.223 | 159.86 | 23.7 |
| 13.0 | -0.14 | 0.06 | -0.22 | -0.13 | 0.04 | -0.23 | 3.37 | 2.99 | 3.26 | 0.00 | -0.08 | 0.31 | 1.247 | 1.286 | 169.39 | 25.5 |
| 13.1 | -0.46 | -0.08 | -0.38 | -0.01 | 0.19 | -0.31 | 3.10 | 2.83 | 2.88 | 0.10 | 0.02 | 0.20 | 1.150 | 1.276 | 169.46 | 26.4 |
| 13.2 | -0.60 | -0.17 | -0.41 | 0.08 | 0.05 | -0.30 | 3.14 | 2.54 | 2.67 | 0.05 | 0.08 | 0.12 | 1.099 | 1.265 | 169.28 | 26.8 |
| 13.3 | -0.45 | 0.10 | -0.22 | 0.05 | 0.17 | -0.32 | 2.92 | 2.62 | 2.64 | 0.14 | 0.00 | 0.08 | 1.128 | 1.209 | 163.04 | 24.8 |
| 13.4 | -0.71 | -0.08 | -0.32 | -0.10 | 0.16 | -0.30 | 2.70 | 2.56 | 2.58 | 0.10 | 0.06 | -0.03 | 1.065 | 1.227 | 166.62 | 26.4 |
| 13.5 | -0.63 | -0.09 | -0.19 | -0.03 | 0.04 | -0.27 | 2.77 | 2.43 | 2.53 | 0.12 | 0.07 | -0.10 | 1.070 | 1.205 | 164.84 | 25.5 |
| 13.6 | -0.58 | -0.01 | -0.44 | -0.18 | 0.05 | -0.22 | 2.63 | 2.36 | 2.50 | 0.15 | -0.05 | -0.08 | 1.043 | 1.196 | 164.82 | 25.6 |
| 13.7 | -0.42 | 0.01 | -0.36 | -0.07 | 0.05 | -0.21 | 2.52 | 2.45 | 2.63 | 0.16 | 0.00 | -0.11 | 1.071 | 1.183 | 164.33 | 24.8 |
| 13.8 | -0.65 | -0.06 | -0.39 | -0.16 | 0.10 | -0.15 | 2.44 | 2.42 | 2.24 | 0.12 | 0.00 | -0.02 | 1.006 | 1.175 | 164.29 | 25.7 |
| 13.9 | -0.43 | -0.05 | -0.38 | -0.17 | 0.02 | -0.17 | 2.33 | 2.34 | 2.13 | 0.06 | -0.07 | -0.09 | 1.000 | 1.134 | 159.72 | 24.6 |
| 14.0 | -0.34 | -0.11 | -0.16 | -0.13 | 0.04 | -0.05 | 2.28 | 2.23 | 2.21 | 0.03 | -0.05 | -0.04 | 1.011 | 1.108 | 157.20 | 23.3 |
| 14.1 | -0.53 | -0.12 | -0.37 | -0.19 | 0.01 | -0.12 | 2.25 | 2.16 | 2.18 | 0.03 | -0.07 | 0.01 | 0.971 | 1.132 | 161.78 | 24.9 |
| 14.2 | -0.56 | -0.04 | -0.30 | -0.10 | 0.01 | -0.13 | 2.11 | 2.04 | 2.04 | -0.02 | -0.04 | -0.04 | 0.944 | 1.091 | 157.06 | 24.2 |
| 14.3 | -0.52 | 0.06 | -0.28 | -0.20 | 0.06 | -0.12 | 2.05 | 2.15 | 1.96 | 0.01 | 0.05 | -0.11 | 0.955 | 1.075 | 155.75 | 23.7 |
| 14.5 | -0.43 | -0.16 | -0.33 | -0.11 | 0.14 | -0.10 | 2.00 | 2.08 | 1.95 | -0.08 | 0.05 | -0.05 | 0.929 | 1.081 | 158.94 | 24.3 |
| 15.0 | -0.47 | -0.24 | -0.14 | 0.00 | 0.07 | -0.10 | 1.76 | 2.00 | 1.93 | -0.08 | 0.03 | -0.04 | 0.904 | 1.049 | 159.46 | 23.7 |
| 15.5 | -0.49 | -0.27 | -0.41 | -0.07 | 0.02 | -0.05 | 1.57 | 1.69 | 1.74 | -0.06 | 0.00 | -0.06 | 0.814 | 1.025 | 161.08 | 25.2 |
| 16.0 | -0.36 | -0.29 | -0.39 | 0.01 | 0.09 | -0.08 | 1.32 | 1.55 | 1.53 | -0.10 | 0.03 | -0.02 | 0.761 | 0.963 | 156.16 | 24.6 |
| 16.5 | -0.27 | -0.32 | -0.32 | -0.05 | 0.02 | 0.02 | 1.17 | 1.39 | 1.28 | -0.05 | 0.06 | -0.12 | 0.712 | 0.900 | 150.59 | 24.0 |
| 17.0 | -0.24 | -0.30 | -0.28 | -0.03 | -0.02 | 0.04 | 1.09 | 1.17 | 1.07 | -0.04 | 0.05 | -0.05 | 0.659 | 0.842 | 145.12 | 23.8 |
| 17.5 | -0.18 | -0.16 | -0.21 | -0.01 | 0.02 | -0.02 | 0.98 | 1.06 | 1.01 | 0.00 | 0.03 | -0.03 | 0.653 | 0.779 | 138.09 | 21.8 |
| 18.0 | -0.13 | -0.17 | -0.16 | 0.00 | 0.00 | -0.04 | 0.88 | 0.94 | 0.87 | -0.03 | 0.02 | -0.01 | 0.615 | 0.729 | 133.02 | 21.7 |
| 18.5 | -0.12 | -0.16 | -0.12 | 0.00 | -0.01 | -0.03 | 0.82 | 0.86 | 0.81 | -0.03 | -0.01 | -0.03 | 0.596 | 0.697 | 130.71 | 21.5 |
| 19.0 | -0.09 | -0.13 | -0.11 | 0.00 | 0.01 | -0.01 | 0.75 | 0.78 | 0.74 | 0.00 | 0.02 | -0.04 | 0.573 | 0.661 | 127.32 | 21.3 |
| 19.5 | -0.05 | -0.09 | -0.06 | -0.01 | 0.00 | 0.01 | 0.67 | 0.67 | 0.67 | 0.00 | -0.01 | -0.03 | 0.553 | 0.609 | 120.45 | 20.6 |
| 20.0 | -0.02 | -0.03 | 0.00 | 0.02 | 0.00 | 0.01 | 0.60 | 0.62 | 0.62 | -0.02 | 0.00 | -0.02 | 0.544 | 0.561 | 113.75 | 19.3 |
| 20.5 | -0.02 | 0.00 | 0.01 | 0.00 | 0.00 | 0.01 | 0.54 | 0.54 | 0.54 | 0.00 | -0.01 | -0.01 | 0.516 | 0.520 | 107.98 | 19.6 |
| 21.0 | 0.06 | 0.05 | 0.04 | 0.00 | 0.02 | 0.02 | 0.49 | 0.46 | 0.48 | 0.01 | 0.01 | -0.02 | 0.516 | 0.465 | 98.92 | 17.9 |
| 21.5 | 0.07 | 0.10 | 0.09 | -0.01 | 0.02 | 0.01 | 0.44 | 0.44 | 0.48 | 0.00 | -0.01 | -0.01 | 0.523 | 0.431 | 93.98 | 16.5 |
| 22.0 | 0.12 | 0.12 | 0.12 | 0.00 | 0.00 | 0.01 | 0.38 | 0.40 | 0.42 | 0.00 | 0.00 | 0.00 | 0.519 | 0.386 | 86.01 | 15.5 |
| 22.5 | 0.17 | 0.16 | 0.15 | -0.01 | 0.00 | 0.01 | 0.36 | 0.39 | 0.38 | -0.01 | 0.02 | -0.02 | 0.533 | 0.352 | 80.34 | 13.8 |
| 23.0 | 0.19 | 0.20 | 0.20 | 0.00 | 0.00 | 0.01 | 0.32 | 0.34 | 0.33 | -0.01 | 0.01 | 0.00 | 0.539 | 0.307 | 71.51 | 12.4 |
| 23.5 | 0.21 | 0.21 | 0.22 | 0.00 | -0.01 | 0.00 | 0.29 | 0.31 | 0.30 | -0.01 | 0.01 | 0.00 | 0.539 | 0.279 | 66.35 | 11.9 |
| 24.0 | 0.24 | 0.25 | 0.25 | 0.01 | -0.01 | 0.00 | 0.24 | 0.27 | 0.25 | -0.01 | 0.01 | 0.00 | 0.547 | 0.232 | 56.51 | 10.6 |

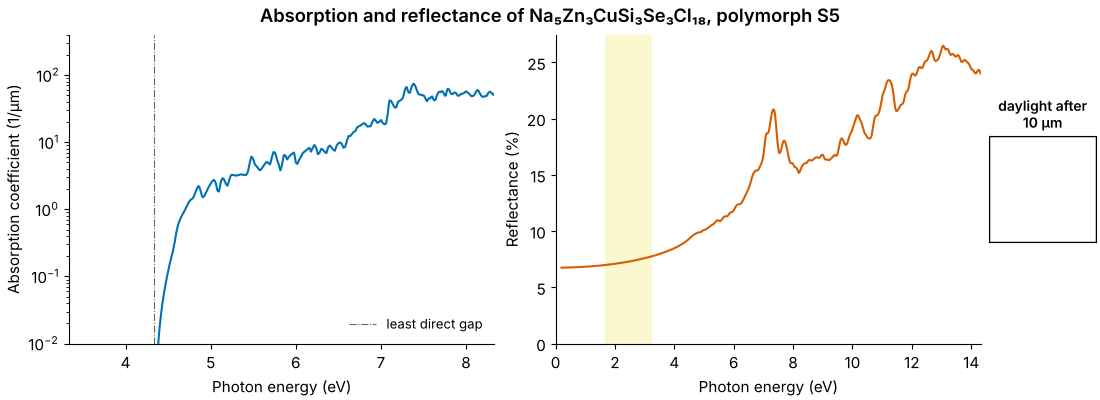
The absorption coefficient of the mean permittivity (left), and the reflectance face on as a mean over polarisations, smoothed by 0.05 eV (middle), moved up by 1.28 eV to HSE06's gap. Yellow marks the visible range. The square is the colour of daylight after 10 µm of the crystal, with no loss to reflection.

Daylight that has passed 10 µm of the crystal has the CIELAB coordinates L* 100, a* 0, b* 0, which is colourless. With no shift it has L* 100, a* 0, b* 0, which is colourless. Daylight and the eye are the CIE's standards, D65 and the observer of 1931. Excitons, which are left out, absorb below the gap, and so could colour it.

These are the most prominent peaks of the mean ε₂ between bands below 14 eV, after smoothing by 0.1 eV. The shares are those of the transitions within 0.25 eV of each, by the shells on which they start and end.

| Energy (eV) | ε₂ | Largest shares |
| --- | --- | --- |
| 7.34 | 3.34 | Se p → Cl p 9%, Se p → Si p 9% and Cl p → Cl p 8% |
| 10.16 | 3.92 | Cl p → Cl p 14% and Cl p → Si p 12% |
| 11.10 | 4.28 | Cl p → Cl p 15% and Cl p → Zn p 8% |

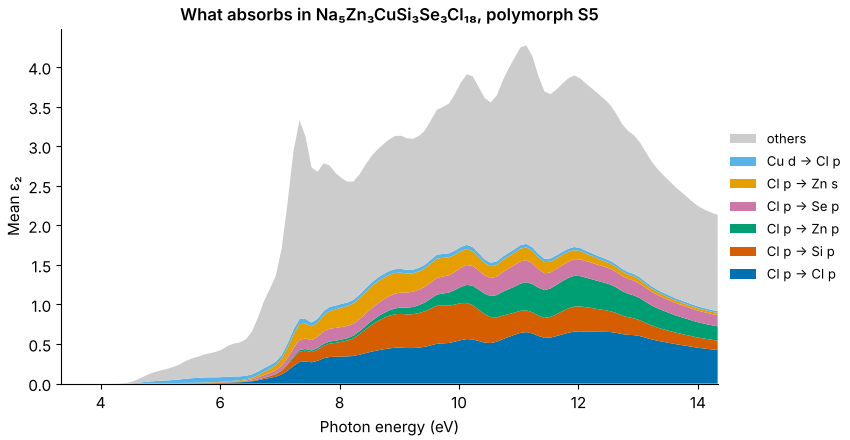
The mean ε₂, moved up by 1.28 eV to HSE06's gap, smoothed by 0.1 eV and split by the shells on which its transitions start and end. The shares are those at the coarser mesh's points, by the states' weights in the atoms' spheres.

#### Energy loss and films

A fast electron loses energy in proportion to −Im(1/ε), which peaks at a plasmon, where ε₁ passes through zero. A peak at which ε₁ stays far from zero comes from transitions between bands, and the main plasmon can lie above the range shown. Local fields, which are left out, move such peaks, and transitions above 30 eV count here only by their static part.

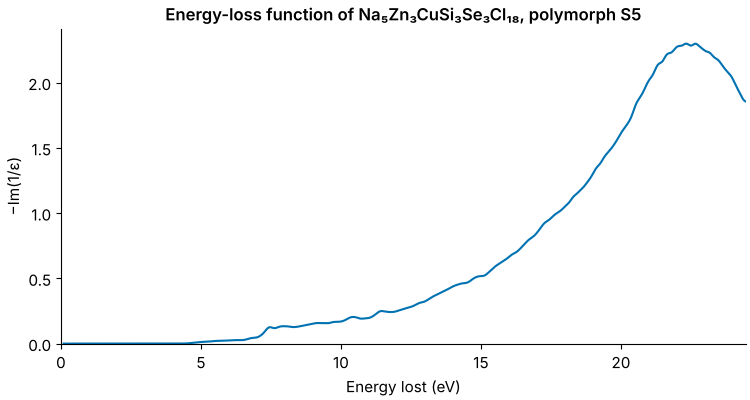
The loss function of the mean permittivity, as fast electrons would see it at small angles, moved up by 1.28 eV to HSE06's gap, smoothed by 0.1 eV.

| Peak (eV) | −Im(1/ε) | ε₁ there | ε₂ there |
| --- | --- | --- | --- |
| 22.32 | 2.30 | 0.16 | 0.37 |

A free-standing film of thickness d passes the share |(1 − r²) e^(iδ) / (1 − r² e^(2iδ))|² of the light, with r = (√ε − 1)/(√ε + 1) and δ = 2π √ε d/λ. The table gives it in %, for the mean permittivity.

| Wavelength (nm) | 50 nm | 200 nm | 1000 nm |
| --- | --- | --- | --- |
| 193 | 56.6 | 13.9 | 0.0 |
| 248 | 74.5 | 54.6 | 7.3 |
| 355 | 72.7 | 99.9 | 98.6 |
| 405 | 74.4 | 84.2 | 81.6 |
| 486 | 78.2 | 75.3 | 91.7 |
| 589 | 82.6 | 91.8 | 95.1 |
| 656 | 85.0 | 99.2 | 85.6 |
| 1064 | 93.1 | 79.6 | 89.1 |
| 1550 | 96.5 | 76.8 | 90.2 |
| 2500 | 98.6 | 84.9 | 79.6 |

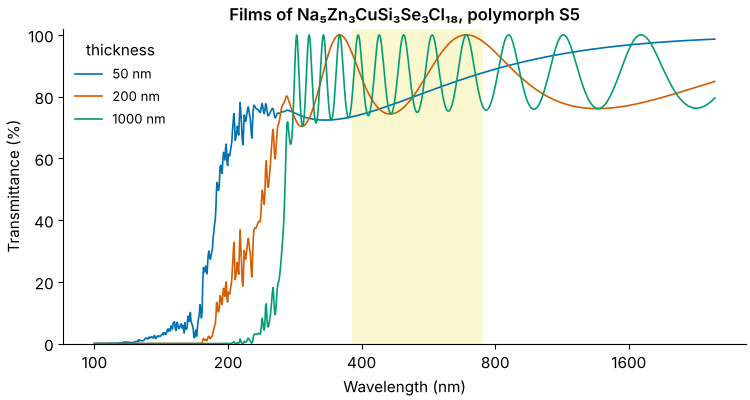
The transmittance of free-standing films of fine grains, with their interference fringes, moved up by 1.28 eV to HSE06's gap. Yellow marks the visible range.

#### Refractive index

Under the gap the principal indices are the roots of the tensor's eigenvalues, and the birefringence is the greatest less the least. The lattice's part, which lowers the index in the infrared, is left out.

| Wavelength (nm) | Least | Middle | Greatest | Mean | Birefringence |
| --- | --- | --- | --- | --- | --- |
| 355 | 1.771 | 1.786 | 1.801 | 1.786 | 0.029 |
| 405 | 1.750 | 1.763 | 1.777 | 1.763 | 0.027 |
| 486 | 1.731 | 1.743 | 1.755 | 1.743 | 0.024 |
| 589 | 1.718 | 1.729 | 1.740 | 1.729 | 0.022 |
| 656 | 1.712 | 1.723 | 1.734 | 1.723 | 0.022 |
| 1064 | 1.700 | 1.710 | 1.720 | 1.710 | 0.020 |
| 1550 | 1.696 | 1.706 | 1.715 | 1.706 | 0.020 |
| 2500 | 1.693 | 1.704 | 1.713 | 1.703 | 0.019 |
| 5000 | 1.692 | 1.703 | 1.712 | 1.702 | 0.019 |

The Abbe number is (n₅₈₉ − 1)/(n₄₈₆ − n₆₅₆) = 0.7288/0.01931 = 38. Infrared phonons and excitons, which are missing, would both lower it.

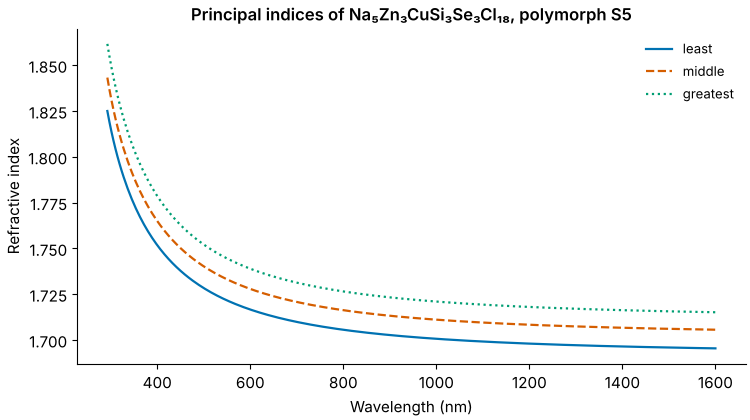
The three principal refractive indices where the crystal doesn't absorb by direct transitions, moved up by 1.28 eV to HSE06's gap. The lattice's part is left out.

Up to 3.25 eV the mean permittivity fits Sellmeier's form n² = 1.6553 + 1.2414 λ²/(λ² − 0.02400), with λ in µm, and misses by 6.8e-05 as a root mean square. From it come the group index, n − λ dn/dλ, and the dispersion of the group velocity, λ³/(2πc²) d²n/dλ². The lattice's part, which turns the dispersion negative in the infrared, is left out.

| Wavelength (nm) | Index | Group index | Dispersion (fs²/mm) |
| --- | --- | --- | --- |
| 405 | 1.763 | 1.905 | 365 |
| 486 | 1.743 | 1.832 | 262 |
| 589 | 1.729 | 1.786 | 195 |
| 656 | 1.723 | 1.768 | 168 |
| 1064 | 1.710 | 1.726 | 93 |
| 1550 | 1.706 | 1.713 | 62 |
| 2500 | 1.703 | 1.706 | 38 |

#### Excitons

The band structure's run gave the edges' curvatures along x, y and z, as inverse masses in units of the free electron's: 0.042, 0.000, 0.063 for holes and 2.236, 2.058, 2.142 for electrons. Their means are 0.035 and 2.145, so the reduced mass is μ = 1/(0.035 + 2.145) = 0.459. With the electronic permittivity ε = 2.90, the hydrogen model binds an exciton by 13.606 eV × μ/ε² = 744 meV, at a radius of 0.529 Å × ε/μ = 3.3 Å. That radius is under 8 Å, the least at which the model is trusted here, so the number only says that the exciton is tightly bound.

#### Error bars

Each value was found again from the coarser mesh's spectrum, and with the gap raised by its own error bar. Its error bar is the root of the sum of the two changes' squares. That covers the sampling of the Brillouin zone alone. The last column has each value with r²SCAN+rVV10's own gap, and so shows how much it hangs on the functional. Neither covers excitons, local fields or the lattice's motion.

|  | Finer mesh | Coarser mesh | Gap raised by its error bar | ± | With no shift |
| --- | --- | --- | --- | --- | --- |
| Mean electronic permittivity after the shift | 2.897 | 2.898 | 2.895 | 0.002 | 3.169 |
| Least principal permittivity | 2.863 | 2.866 | 2.862 | 0.003 | 3.125 |
| Greatest principal permittivity | 2.929 | 2.929 | 2.928 | 0.001 | 3.214 |
| Mean index at 589 nm | 1.7288 | 1.7292 | 1.7284 | 0.0005 | 1.8243 |
| Birefringence at 589 nm without local fields | 0.0224 | 0.0215 | 0.0224 | 0.0010 | 0.0306 |
| Abbe number | 37.7 | 37.8 | 37.8 | 0.1 | 24.2 |
| Energy at which absorption first reaches 1 per µm (eV) | 4.702 | 4.732 | 4.708 | 0.030 | 3.487 |
| Absorption 0.5 eV above the least direct gap (1/µm) | 1.99 | 2.42 | 1.99 | 0.43 | 1.44 |
| Absorption 1 eV above the least direct gap (1/µm) | 3.27 | 2.98 | 3.27 | 0.29 | 2.44 |
| Reflectance at 589 nm (%) | 7.13 | 7.14 | 7.13 | 0.01 | 8.52 |

The error bar of HSE06's gaps is the 0.0066 eV between its two meshes, and covers the mesh alone.

#### Limits

The shift rests on HSE06. Another hybrid can give another gap, which the error bars don't cover.

The exciton's radius is too small for the hydrogen model, so its binding is only a rough size.

Local fields differ between the axes, so they can change the birefringence by far more than its error bar here. A self-consistent response to a field includes them, and this spectrum doesn't.

HSE06's gap may not have fully settled, since a run with more cycles gives a slightly different one. The error bars don't cover that.



Further known sources of error: the limited number of empty bands.

## Carrier masses of Na5Zn3CuSi3Se3Cl18 (S5)

The bands are VASP's, in r²SCAN, with a Hubbard U where the polymorph has one.

The values are those of state S5, which stands for the polymorph.

### The bands

The cell, in Å, is the one relaxed in r²SCAN+rVV10, with 33 atoms. Tensors below are in its Cartesian frame, directions in square brackets are the nearest short multiples of its vectors, within 8°, and k-points are fractions of its reciprocal vectors.

```
    6.5807    -0.0128    -0.0044
   -1.9272    11.4260    -0.0004
   -1.3043    -0.4803    11.5512
```

The density was found in r²SCAN without spin–orbit coupling, in VASP, with plane waves to 500 eV on a 4×3×3 mesh. rVV10, which serves the forces, is left out.

VASP printed these iterations, with the energy, its change and the residuals:

```
       N       E                     dE             d eps       ncg     rms          rms(c)
DAV:   1    -0.279906986885E+03   -0.27991E+03   -0.55206E+00  8184   0.125E+01    0.441E+00
DAV:   2    -0.279833346517E+03    0.73640E-01   -0.71293E-01  9872   0.114E+01    0.307E+00
DAV:   3    -0.279833008184E+03    0.33833E-03   -0.11075E-01 10048   0.328E+00    0.146E+00
DAV:   4    -0.279831877151E+03    0.11310E-02   -0.55870E-02 10016   0.157E+00    0.439E-01
DAV:   5    -0.279830921899E+03    0.95525E-03   -0.10134E-02 10224   0.812E-01    0.214E-01
DAV:   6    -0.279830551057E+03    0.37084E-03   -0.11335E-03  9312   0.245E-01    0.128E-01
DAV:   7    -0.279830276117E+03    0.27494E-03   -0.44755E-04  7448   0.109E-01    0.548E-02
DAV:   8    -0.279830217970E+03    0.58147E-04   -0.17351E-04  5528   0.862E-02    0.219E-02
DAV:   9    -0.279830145963E+03    0.72007E-04   -0.65580E-05  5128   0.112E-01    0.955E-03
DAV:  10    -0.279830151844E+03   -0.58808E-05   -0.75301E-05  4136   0.751E-02    0.766E-03
DAV:  11    -0.279830159853E+03   -0.80092E-05   -0.58731E-05  3800   0.776E-02    0.657E-03
DAV:  12    -0.279830165039E+03   -0.51865E-05   -0.40209E-05  3776   0.655E-02
   1 F= -.27983017E+03 E0= -.27983017E+03  d E =-.228933E-13
```

Transport needs the bands' slopes within a few kT of each edge, which a uniform mesh smooths over where a valley is narrow. So the levels were found on a 6×4×4 mesh, and its spacing was then halved, up to three times, wherever a band bends sharply near an edge. That gave 96 distinct k-points, 52 of them on the uniform mesh. 5 valence and 7 conduction bands come within 1.2 eV of the edges, and BoltzTraP2 fitted each by a Fourier series that reaches 85 Å in real space. The density, the levels and the fit took 3741 s on 16 CPUs (Intel Xeon).

These are the levels in eV that VASP returned at those k-points, beginning with the nearest to either edge. V1 is the highest valence level and C1 the lowest conduction level.

| k | V3 | V2 | V1 | C1 | C2 | C3 |
| --- | --- | --- | --- | --- | --- | --- |
| (0, 0, 0) | 0.8987 | 1.3463 | 1.4604 | 4.5665 | 4.9751 | 5.2798 |
| (0, 0.125, 0) | 0.8991 | 1.3465 | 1.4603 | 4.6020 | 4.9772 | 5.2688 |
| (0, 0.25, 0) | 0.9002 | 1.3472 | 1.4602 | 4.7005 | 4.9830 | 5.2358 |
| (0, 0.25, −0.125) | 0.9003 | 1.3471 | 1.4602 | 4.7153 | 4.9868 | 5.2527 |
| (0, 0.5, 0) | 0.9016 | 1.3481 | 1.4601 | 4.9181 | 5.0081 | 5.1115 |
| (0, 0.375, 0) | 0.9012 | 1.3478 | 1.4601 | 4.8346 | 4.9919 | 5.1748 |
| (0, 0.375, −0.125) | 0.9014 | 1.3477 | 1.4601 | 4.8376 | 4.9965 | 5.2048 |
| (0, 0.125, −0.125) | 0.8992 | 1.3466 | 1.4599 | 4.6283 | 4.9826 | 5.2686 |
| (0, 0.5, 0.125) | 0.9017 | 1.3482 | 1.4596 | 4.9249 | 5.0227 | 5.1241 |
| (0, 0, 0.125) | 0.8987 | 1.3465 | 1.4593 | 4.6023 | 4.9832 | 5.2634 |
| (0.083, 0, 0) | 0.8980 | 1.3377 | 1.4592 | 4.6196 | 4.9870 | 5.2813 |
| (0.083, 0.125, 0) | 0.8988 | 1.3381 | 1.4592 | 4.6651 | 4.9986 | 5.2643 |
| (0.083, 0.25, 0) | 0.8999 | 1.3388 | 1.4592 | 4.7643 | 5.0123 | 5.2291 |
| (0.083, 0.25, −0.125) | 0.9000 | 1.3383 | 1.4592 | 4.7649 | 5.0097 | 5.2538 |
| (0.083, 0.375, 0) | 0.9007 | 1.3395 | 1.4592 | 4.8799 | 5.0321 | 5.1707 |
| (0.083, −0.125, 0) | 0.8981 | 1.3379 | 1.4592 | 4.6409 | 4.9801 | 5.2758 |
| (0.083, 0.125, −0.125) | 0.8988 | 1.3377 | 1.4591 | 4.6762 | 4.9954 | 5.2769 |
| (0.083, 0.5, 0) | 0.9008 | 1.3397 | 1.4591 | 4.9296 | 5.0333 | 5.1348 |
| (0.083, −0.375, 0) | 0.9001 | 1.3394 | 1.4590 | 4.8498 | 4.9876 | 5.2015 |
| (0.083, −0.25, 0) | 0.8989 | 1.3386 | 1.4590 | 4.7254 | 4.9794 | 5.2499 |
| (0, 0.375, 0.125) | 0.9012 | 1.3481 | 1.4589 | 4.8726 | 5.0085 | 5.1472 |
| (0.083, 0.375, −0.125) | 0.9008 | 1.3390 | 1.4589 | 4.8740 | 5.0294 | 5.2010 |
| (0, 0.25, −0.25) | 0.9004 | 1.3474 | 1.4587 | 4.7819 | 5.0088 | 5.2415 |
| (0, 0.125, 0.125) | 0.8991 | 1.3470 | 1.4587 | 4.6444 | 4.9879 | 5.2419 |
| (0.083, −0.125, 0.125) | 0.8982 | 1.3385 | 1.4586 | 4.6794 | 4.9946 | 5.2648 |
| (0, 0.25, 0.125) | 0.9001 | 1.3477 | 1.4585 | 4.7454 | 4.9953 | 5.2041 |
| (0.083, 0, −0.125) | 0.8980 | 1.3375 | 1.4585 | 4.6403 | 4.9859 | 5.2778 |
| (0, 0.5, 0.25) | 0.9019 | 1.3483 | 1.4583 | 4.9390 | 5.0593 | 5.1601 |
| (0.083, 0.5, −0.125) | 0.9008 | 1.3394 | 1.4583 | 4.9354 | 5.0483 | 5.1310 |
| (0.083, 0, 0.125) | 0.8980 | 1.3386 | 1.4580 | 4.6667 | 5.0035 | 5.2523 |
| (0, 0.125, −0.25) | 0.8992 | 1.3471 | 1.4579 | 4.7156 | 5.0050 | 5.2360 |
| (0.083, −0.125, −0.125) | 0.8980 | 1.3379 | 1.4578 | 4.6692 | 4.9829 | 5.2603 |
| (0.083, −0.375, −0.125) | 0.9000 | 1.3393 | 1.4577 | 4.8794 | 4.9997 | 5.1743 |
| (0.083, −0.25, −0.125) | 0.8988 | 1.3387 | 1.4574 | 4.7580 | 4.9864 | 5.2260 |
| (0, 0, 0.25) | 0.8986 | 1.3472 | 1.4568 | 4.7017 | 5.0074 | 5.2201 |
| (0, 0.5, 0.5) | 0.9022 | 1.3486 | 1.4564 | 4.9530 | 5.1315 | 5.1858 |
| (0.083, −0.125, 0.25) | 0.8982 | 1.3394 | 1.4564 | 4.7746 | 5.0257 | 5.2218 |
| (0, 0.25, 0.25) | 0.9001 | 1.3482 | 1.4563 | 4.8387 | 5.0220 | 5.1666 |
| (0.083, 0, −0.25) | 0.8980 | 1.3381 | 1.4562 | 4.7227 | 5.0025 | 5.2462 |
| (0, 0.125, 0.25) | 0.8990 | 1.3477 | 1.4561 | 4.7466 | 5.0132 | 5.1970 |
| (0.167, 0.25, 0) | 0.8982 | 1.3168 | 1.4557 | 4.8841 | 5.0683 | 5.2307 |
| (0.167, 0, 0) | 0.8962 | 1.3156 | 1.4555 | 4.7602 | 5.0237 | 5.2807 |
| (0.083, 0, 0.25) | 0.8980 | 1.3395 | 1.4555 | 4.7711 | 5.0321 | 5.2018 |
| (0.083, −0.125, −0.25) | 0.8980 | 1.3385 | 1.4554 | 4.7574 | 5.0041 | 5.2239 |
| (0.167, 0.5, 0) | 0.8984 | 1.3178 | 1.4553 | 4.9526 | 5.1056 | 5.1897 |
| (0, 0.125, −0.375) | 0.8992 | 1.3478 | 1.4553 | 4.8366 | 5.0432 | 5.1842 |
| (0.167, −0.25, 0) | 0.8964 | 1.3165 | 1.4551 | 4.8271 | 5.0059 | 5.2683 |
| (0, 0.25, 0.5) | 0.9004 | 1.3484 | 1.4549 | 4.9405 | 5.0920 | 5.1650 |
| (0.167, 0.25, −0.25) | 0.8985 | 1.3165 | 1.4543 | 4.8892 | 5.0669 | 5.2668 |
| (0.167, 0.5, 0.25) | 0.8989 | 1.3193 | 1.4543 | 4.9638 | 5.1506 | 5.2392 |
| (0, 0, 0.375) | 0.8986 | 1.3479 | 1.4543 | 4.8359 | 5.0417 | 5.1668 |
| (0, 0.125, 0.375) | 0.8990 | 1.3482 | 1.4541 | 4.8758 | 5.0440 | 5.1543 |
| (0.083, −0.125, 0.375) | 0.8982 | 1.3399 | 1.4540 | 4.8941 | 5.0680 | 5.1692 |
| (0, 0.125, 0.5) | 0.8991 | 1.3482 | 1.4538 | 4.9279 | 5.0629 | 5.1533 |
| (0.083, 0, −0.375) | 0.8979 | 1.3391 | 1.4538 | 4.8410 | 5.0377 | 5.1975 |
| (0.167, −0.25, 0.25) | 0.8968 | 1.3181 | 1.4536 | 4.9230 | 5.0804 | 5.2358 |
| (0.083, 0, 0.375) | 0.8980 | 1.3401 | 1.4534 | 4.8976 | 5.0586 | 5.1594 |
| (0, 0, 0.5) | 0.8985 | 1.3482 | 1.4533 | 4.9217 | 5.0513 | 5.1492 |
| (0.083, −0.125, −0.375) | 0.8980 | 1.3393 | 1.4533 | 4.8775 | 5.0439 | 5.1760 |
| (0.167, 0, −0.25) | 0.8962 | 1.3158 | 1.4531 | 4.8173 | 5.0230 | 5.2783 |
| (0.167, 0.25, 0.25) | 0.8985 | 1.3191 | 1.4531 | 4.9709 | 5.1048 | 5.1907 |
| (0.167, 0.5, −0.25) | 0.8986 | 1.3175 | 1.4531 | 4.9727 | 5.1215 | 5.1834 |
| (0.083, −0.125, 0.5) | 0.8981 | 1.3399 | 1.4528 | 4.9551 | 5.0787 | 5.1551 |
| (0.083, 0, 0.5) | 0.8979 | 1.3399 | 1.4527 | 4.9365 | 5.0674 | 5.1593 |
| (0.167, 0, 0.25) | 0.8963 | 1.3179 | 1.4524 | 4.9058 | 5.0781 | 5.1902 |
| (0.167, 0.5, 0.5) | 0.8992 | 1.3190 | 1.4521 | 4.9903 | 5.1320 | 5.2225 |
| (0.167, 0.25, 0.5) | 0.8988 | 1.3187 | 1.4518 | 4.9551 | 5.1144 | 5.2329 |
| (0.167, −0.25, −0.25) | 0.8964 | 1.3168 | 1.4518 | 4.9010 | 5.0301 | 5.2279 |
| (0.167, −0.25, 0.5) | 0.8968 | 1.3183 | 1.4504 | 5.0081 | 5.1374 | 5.1772 |
| (0.167, 0, 0.5) | 0.8964 | 1.3181 | 1.4500 | 4.9667 | 5.1045 | 5.1999 |
| (0.333, 0, 0) | 0.8916 | 1.2623 | 1.4396 | 5.0162 | 5.1942 | 5.2554 |
| (0.333, 0.25, 0) | 0.8929 | 1.2635 | 1.4394 | 5.0273 | 5.1903 | 5.2846 |
| (0.333, 0.25, −0.25) | 0.8933 | 1.2637 | 1.4384 | 5.0116 | 5.2016 | 5.2625 |
| (0.333, −0.25, 0) | 0.8903 | 1.2630 | 1.4384 | 4.9843 | 5.1876 | 5.2942 |
| (0.333, 0.5, 0) | 0.8915 | 1.2642 | 1.4382 | 4.9891 | 5.2224 | 5.2871 |
| (0.333, 0.25, 0.25) | 0.8935 | 1.2652 | 1.4381 | 5.0140 | 5.1844 | 5.3029 |
| (0.333, 0.5, 0.25) | 0.8924 | 1.2656 | 1.4381 | 5.0084 | 5.1951 | 5.2825 |
| (0.333, 0, 0.25) | 0.8921 | 1.2641 | 1.4379 | 5.0527 | 5.1784 | 5.2725 |
| (0.333, 0, −0.25) | 0.8920 | 1.2627 | 1.4379 | 4.9810 | 5.1730 | 5.3101 |
| (0.333, −0.25, 0.25) | 0.8910 | 1.2645 | 1.4379 | 5.0433 | 5.1973 | 5.2424 |
| (0.333, 0.25, 0.5) | 0.8940 | 1.2654 | 1.4371 | 5.0036 | 5.1803 | 5.2904 |
| (0.333, 0.5, −0.25) | 0.8920 | 1.2642 | 1.4371 | 5.0126 | 5.2140 | 5.2474 |
| (0.333, 0.5, 0.5) | 0.8928 | 1.2657 | 1.4369 | 5.0355 | 5.1860 | 5.2406 |
| (0.333, −0.25, −0.25) | 0.8907 | 1.2632 | 1.4365 | 4.9847 | 5.1732 | 5.3029 |
| (0.333, 0, 0.5) | 0.8925 | 1.2644 | 1.4362 | 5.0039 | 5.1891 | 5.2920 |
| (0.333, −0.25, 0.5) | 0.8913 | 1.2647 | 1.4360 | 5.0356 | 5.1956 | 5.2409 |
| (0.5, 0, 0) | 0.8893 | 1.2388 | 1.4286 | 5.0685 | 5.1827 | 5.3307 |
| (0.5, 0.25, 0) | 0.8883 | 1.2394 | 1.4275 | 5.0249 | 5.2226 | 5.3178 |
| (0.5, 0, 0.25) | 0.8900 | 1.2396 | 1.4272 | 5.0341 | 5.2219 | 5.3132 |
| (0.5, 0.25, −0.25) | 0.8890 | 1.2402 | 1.4271 | 5.0570 | 5.1964 | 5.2888 |
| (0.5, 0.5, 0) | 0.8873 | 1.2400 | 1.4265 | 4.9953 | 5.2518 | 5.3055 |
| (0.5, 0.25, 0.25) | 0.8891 | 1.2401 | 1.4264 | 5.0068 | 5.2274 | 5.3226 |
| (0.5, 0.5, 0.25) | 0.8881 | 1.2407 | 1.4264 | 5.0220 | 5.2233 | 5.2853 |
| (0.5, 0.5, 0.5) | 0.8889 | 1.2414 | 1.4263 | 5.0471 | 5.2122 | 5.2592 |
| (0.5, 0.25, 0.5) | 0.8897 | 1.2409 | 1.4260 | 5.0294 | 5.2239 | 5.2831 |
| (0.5, 0, 0.5) | 0.8906 | 1.2404 | 1.4259 | 5.0137 | 5.2365 | 5.3092 |

BoltzTraP2 returned 1.4604 eV for the valence band's top and 4.5665 eV for the conduction band's bottom. Their difference is a gap of 3.106 eV, against 3.055 eV in the run that relaxed the cell, which had rVV10 and other settings. A semilocal gap is too narrow, and a hybrid functional widens it by mixing in exact exchange. In separate runs in our DFT code, the dielectric-dependent hybrid of r²SCAN made this state's gap 3.054 eV wider than r²SCAN did, so for transport the two sides were moved that much further apart. That matters only for carriers that heat excites across it, and leaves the masses as they are.

A series can swing between its points, so 28 further k-points beside the edges were calculated and kept out of the fit:

| k | V1 calculated | V1 fitted | C1 calculated | C1 fitted |
| --- | --- | --- | --- | --- |
| (0.005, −0.018, −0.011) | 1.4603 | 1.4604 | 4.5676 | 4.5676 |
| (−0.026, −0.013, 0.028) | 1.4602 | 1.4603 | 4.5734 | 4.5733 |
| (−0.016, 0.048, −0.071) | 1.4601 | 1.4601 | 4.5840 | 4.5837 |
| (−0.068, 0.088, 0.057) | 1.4592 | 1.4593 | 4.6170 | 4.6164 |
| (0.005, −0.018, 0.239) | 1.4571 | 1.4572 | 4.6911 | 4.6912 |
| (−0.026, −0.013, 0.278) | 1.4563 | 1.4563 | 4.7254 | 4.7249 |
| (−0.016, 0.048, 0.179) | 1.4580 | 1.4580 | 4.6454 | 4.6452 |
| (−0.068, 0.088, 0.307) | 1.4547 | 1.4547 | 4.7879 | 4.7872 |
| (0.005, 0.232, −0.011) | 1.4603 | 1.4603 | 4.6837 | 4.6837 |
| (−0.026, 0.237, 0.028) | 1.4598 | 1.4598 | 4.6901 | 4.6897 |
| (−0.016, 0.298, −0.071) | 1.4604 | 1.4603 | 4.7478 | 4.7479 |
| (−0.068, 0.338, 0.057) | 1.4589 | 1.4588 | 4.8128 | 4.8158 |
| (0.005, 0.232, −0.261) | 1.4584 | 1.4584 | 4.7774 | 4.7776 |
| (−0.026, 0.237, −0.222) | 1.4589 | 1.4589 | 4.7594 | 4.7596 |
| (−0.016, 0.298, −0.321) | 1.4576 | 1.4576 | 4.8618 | 4.8599 |
| (−0.068, 0.338, −0.193) | 1.4589 | 1.4589 | 4.8430 | 4.8385 |
| (0.005, 0.482, −0.011) | 1.4601 | 1.4601 | 4.9159 | 4.9160 |
| (−0.026, 0.487, 0.028) | 1.4600 | 1.4599 | 4.9189 | 4.9184 |
| (−0.016, −0.452, −0.071) | 1.4598 | 1.4598 | 4.9144 | 4.9141 |
| (−0.068, −0.412, 0.057) | 1.4595 | 1.4595 | 4.8919 | 4.8930 |
| (0.005, 0.482, 0.239) | 1.4583 | 1.4583 | 4.9415 | 4.9410 |
| (−0.026, 0.487, 0.278) | 1.4576 | 1.4577 | 4.9473 | 4.9461 |
| (−0.016, −0.452, 0.179) | 1.4593 | 1.4593 | 4.9115 | 4.9123 |
| (−0.068, −0.412, 0.307) | 1.4573 | 1.4573 | 4.9226 | 4.9225 |
| (0.171, −0.018, −0.011) | 1.4551 | 1.4552 | 4.7656 | 4.7651 |
| (0.14, −0.013, 0.028) | 1.4569 | 1.4569 | 4.7141 | 4.7155 |
| (0.15, 0.048, −0.071) | 1.4565 | 1.4565 | 4.7349 | 4.7349 |
| (0.099, 0.088, 0.057) | 1.4583 | 1.4583 | 4.6825 | 4.6844 |

Over all the bands, weighted by how near each level is to its edge, the root mean square miss is 0.5 meV. The series doesn't overshoot the calculated edges.

### Valleys and band edges

A valley is a minimum of a band's distance from the gap. Minima with a barrier of under 15 meV between them count as one valley, which is placed at a point of symmetry if it holds one, and its depth is that of its lowest point. These lie within 0.3 eV of their edge. Copies are those that symmetry makes, less any that are joined in that way, and more copies or bands hold more carriers at the same energy.

| Carriers | k | Depth (eV) | Copies | Bands |
| --- | --- | --- | --- | --- |
| holes | (0, 0, 0) | 0.000 | 1 | 1 |
| holes | (0, 0.5, 0.5) | 0.112 | 1 | 1 |
| electrons | (0, 0, 0) | 0.000 | 1 | 1 |

The highest valence band is 0.03 eV wide among the calculated points, and the lowest conduction band 0.50 eV.

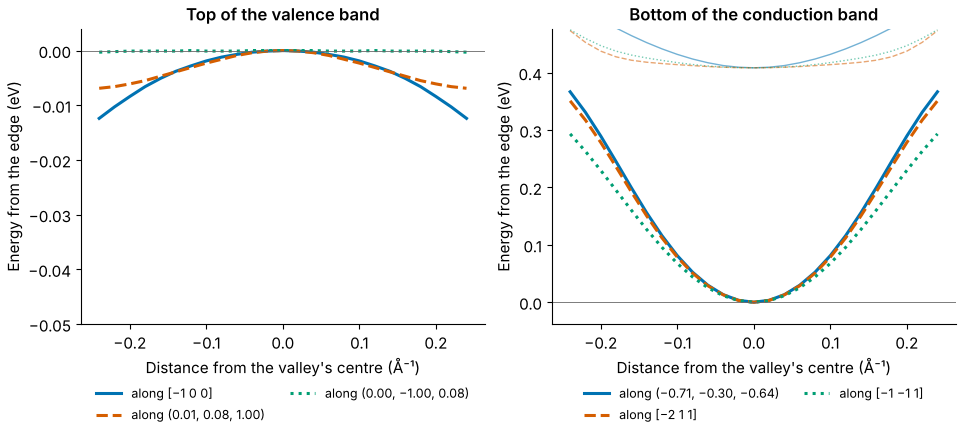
The interpolated bands of Na5Zn3CuSi3Se3Cl18 (S5) near each edge, in r²SCAN, along the three principal axes of that side's conductivity. Thick lines are the band at the edge, and thin ones any of the next three that come into view. The two panels have their own scales.

The band at the holes' edge, in eV from that edge, through k = (0, 0, 0):

| Distance (Å⁻¹) | Along [−1 0 0] | Along (0.01, 0.08, 1.00) | Along (0.00, −1.00, 0.08) |
| --- | --- | --- | --- |
| −0.24 | −0.0124 | −0.0069 | −0.0003 |
| −0.22 | −0.0103 | −0.0066 | −0.0002 |
| −0.20 | −0.0084 | −0.0061 | −0.0001 |
| −0.18 | −0.0066 | −0.0055 | −0.0001 |
| −0.16 | −0.0051 | −0.0047 | −0.0001 |
| −0.14 | −0.0038 | −0.0039 | −0.0001 |
| −0.12 | −0.0028 | −0.0031 | 0.0000 |
| −0.10 | −0.0019 | −0.0023 | −0.0001 |
| −0.08 | −0.0012 | −0.0016 | −0.0001 |
| −0.06 | −0.0007 | −0.0009 | −0.0001 |
| −0.04 | −0.0003 | −0.0004 | 0.0000 |
| −0.02 | −0.0001 | −0.0001 | 0.0000 |
| 0.00 | 0.0000 | 0.0000 | 0.0000 |
| 0.02 | −0.0001 | −0.0001 | 0.0000 |
| 0.04 | −0.0003 | −0.0004 | 0.0000 |
| 0.06 | −0.0007 | −0.0009 | −0.0001 |
| 0.08 | −0.0012 | −0.0016 | −0.0001 |
| 0.10 | −0.0019 | −0.0023 | −0.0001 |
| 0.12 | −0.0028 | −0.0031 | 0.0000 |
| 0.14 | −0.0038 | −0.0039 | −0.0001 |
| 0.16 | −0.0051 | −0.0047 | −0.0001 |
| 0.18 | −0.0066 | −0.0055 | −0.0001 |
| 0.20 | −0.0084 | −0.0061 | −0.0001 |
| 0.22 | −0.0103 | −0.0066 | −0.0002 |
| 0.24 | −0.0124 | −0.0069 | −0.0003 |

Its rise is its mean move away from the gap at ±0.04 Å⁻¹, and a parabola has m/mₑ = 3.81 eV Å² × k² over that rise. These masses are the fitted series' at this one point, and the next section's average over all the warm carriers. A rise that is smaller than the fit's miss of 0.5 meV gives only a rough one.

| Along | Rise (meV) | Mass (mₑ) |
| --- | --- | --- |
| [−1 0 0] | 0.30 | 20 |
| (0.01, 0.08, 1.00) | 0.40 | 15 |
| (0.00, −1.00, 0.08) | 0.00 | flat |

The band at the electrons' edge, in eV from that edge, through k = (0, 0, 0):

| Distance (Å⁻¹) | Along (−0.71, −0.30, −0.64) | Along [−2 1 1] | Along [−1 −1 1] |
| --- | --- | --- | --- |
| −0.24 | 0.3668 | 0.3510 | 0.2934 |
| −0.22 | 0.3310 | 0.3174 | 0.2630 |
| −0.20 | 0.2897 | 0.2785 | 0.2298 |
| −0.18 | 0.2451 | 0.2360 | 0.1951 |
| −0.16 | 0.1996 | 0.1924 | 0.1604 |
| −0.14 | 0.1559 | 0.1505 | 0.1268 |
| −0.12 | 0.1160 | 0.1121 | 0.0956 |
| −0.10 | 0.0812 | 0.0786 | 0.0677 |
| −0.08 | 0.0523 | 0.0507 | 0.0440 |
| −0.06 | 0.0296 | 0.0287 | 0.0251 |
| −0.04 | 0.0132 | 0.0129 | 0.0113 |
| −0.02 | 0.0033 | 0.0032 | 0.0028 |
| 0.00 | 0.0000 | 0.0000 | 0.0000 |
| 0.02 | 0.0033 | 0.0032 | 0.0028 |
| 0.04 | 0.0132 | 0.0129 | 0.0113 |
| 0.06 | 0.0296 | 0.0287 | 0.0251 |
| 0.08 | 0.0523 | 0.0507 | 0.0440 |
| 0.10 | 0.0812 | 0.0786 | 0.0677 |
| 0.12 | 0.1160 | 0.1121 | 0.0956 |
| 0.14 | 0.1559 | 0.1505 | 0.1268 |
| 0.16 | 0.1996 | 0.1924 | 0.1604 |
| 0.18 | 0.2451 | 0.2360 | 0.1951 |
| 0.20 | 0.2897 | 0.2785 | 0.2298 |
| 0.22 | 0.3310 | 0.3174 | 0.2630 |
| 0.24 | 0.3668 | 0.3510 | 0.2934 |

Its rises and masses are found in the same way.

| Along | Rise (meV) | Mass (mₑ) |
| --- | --- | --- |
| (−0.71, −0.30, −0.64) | 13.20 | 0.46 |
| [−2 1 1] | 12.90 | 0.47 |
| [−1 −1 1] | 11.30 | 0.54 |

### Effective masses

The mass that counts for conduction averages over every valley and band that the carriers occupy. With one time τ between collisions, σ = ne²τ/m, so the calculated σ/τ and n give the tensor 1/m without any knowledge of τ.

For holes at 300 K, BoltzTraP2 returned these densities and conductivities, with σ/τ in 10¹⁶ S/(m s):

| Fermi level into the band (eV) | Holes per cm³ | xx | xy | xz | yy | yz | zz |
| --- | --- | --- | --- | --- | --- | --- | --- |
| −0.300 | 1.24×10¹⁶ | 0.0009 | 0.0000 | 0.0000 | 0.0000 | 0.0000 | 0.0001 |
| −0.280 | 2.69×10¹⁶ | 0.0019 | 0.0000 | 0.0000 | 0.0000 | 0.0000 | 0.0001 |
| −0.260 | 5.82×10¹⁶ | 0.0042 | 0.0000 | 0.0000 | 0.0001 | 0.0000 | 0.0003 |
| −0.240 | 1.26×10¹⁷ | 0.0091 | 0.0000 | −0.0001 | 0.0001 | 0.0000 | 0.0006 |
| −0.220 | 2.74×10¹⁷ | 0.0197 | 0.0000 | −0.0002 | 0.0002 | 0.0001 | 0.0012 |
| −0.200 | 5.93×10¹⁷ | 0.0428 | 0.0000 | −0.0004 | 0.0005 | 0.0002 | 0.0027 |
| −0.180 | 1.29×10¹⁸ | 0.0926 | 0.0000 | −0.0009 | 0.0011 | 0.0004 | 0.0058 |
| −0.160 | 2.78×10¹⁸ | 0.2006 | −0.0001 | −0.0020 | 0.0025 | 0.0008 | 0.0125 |
| −0.140 | 6.02×10¹⁸ | 0.4337 | −0.0002 | −0.0043 | 0.0053 | 0.0018 | 0.0270 |
| −0.120 | 1.30×10¹⁹ | 0.9352 | −0.0003 | −0.0093 | 0.0114 | 0.0039 | 0.0581 |
| −0.100 | 2.80×10¹⁹ | 2.0039 | −0.0008 | −0.0197 | 0.0244 | 0.0083 | 0.1237 |
| −0.080 | 5.97×10¹⁹ | 4.2379 | −0.0017 | −0.0413 | 0.0511 | 0.0174 | 0.2585 |

Between those rows, the 1.0×10¹⁷ holes per cm³ of a net doping of 10¹⁷ have this σ/τ, in the same unit:

```
    0.007211    -0.000003    -0.000072
   -0.000003     0.000089     0.000030
   -0.000072     0.000030     0.000450
```

Dividing by ne²/mₑ = 0.2818, also in that unit, gives 1/m in 1/mₑ:

```
    0.02559    -0.00001    -0.00025
   -0.00001     0.00031     0.00011
   -0.00025     0.00011     0.00160
```

Its principal masses are over 30 along [1 0 0], over 30 along (0.01, 0.08, 1.00) and over 30 along (0.00, 1.00, −0.08). The conductivity mass of grains side by side is their harmonic mean, 109 mₑ, which says only that the band is flat and its carriers are localised. The Fermi level lies 0.246 eV from the edge, inside the gap, where one parabolic band of free electrons would hold 1.85×10¹⁵ per cm³. The density-of-states mass is therefore (1.00×10¹⁷/1.85×10¹⁵)^(2/3) = 14.3 mₑ.

With four different tenths of the k-points left out of the fit, though never the two at the edges, the conductivity mass is 109.0, 109.4, 109.1 and 109.3. Its largest change, 0.30 mₑ, is taken as the error from the sampling.

For electrons at 300 K, BoltzTraP2 returned these densities and conductivities, with σ/τ in 10¹⁶ S/(m s):

| Fermi level into the band (eV) | Electrons per cm³ | xx | xy | xz | yy | yz | zz |
| --- | --- | --- | --- | --- | --- | --- | --- |
| −0.170 | 1.25×10¹⁶ | 0.0712 | −0.0016 | 0.0025 | 0.0648 | 0.0055 | 0.0676 |
| −0.150 | 2.70×10¹⁶ | 0.1543 | −0.0035 | 0.0054 | 0.1404 | 0.0118 | 0.1465 |
| −0.130 | 5.84×10¹⁶ | 0.3341 | −0.0075 | 0.0116 | 0.3041 | 0.0256 | 0.3171 |
| −0.110 | 1.26×10¹⁷ | 0.7222 | −0.0162 | 0.0251 | 0.6573 | 0.0553 | 0.6856 |
| −0.090 | 2.72×10¹⁷ | 1.5564 | −0.0350 | 0.0542 | 1.4164 | 0.1192 | 1.4774 |
| −0.070 | 5.83×10¹⁷ | 3.3327 | −0.0752 | 0.1162 | 3.0322 | 0.2551 | 3.1629 |
| −0.050 | 1.23×10¹⁸ | 7.0420 | −0.1604 | 0.2464 | 6.4041 | 0.5390 | 6.6806 |
| −0.030 | 2.54×10¹⁸ | 14.5022 | −0.3360 | 0.5113 | 13.1769 | 1.1099 | 13.7479 |
| −0.010 | 5.02×10¹⁸ | 28.5563 | −0.6824 | 1.0212 | 25.9069 | 2.1867 | 27.0354 |
| +0.010 | 9.28×10¹⁸ | 52.5886 | −1.3183 | 1.9270 | 47.6018 | 4.0384 | 49.6869 |
| +0.030 | 1.58×10¹⁹ | 89.1782 | −2.3843 | 3.3907 | 80.5036 | 6.9042 | 84.0369 |
| +0.050 | 2.50×10¹⁹ | 138.9940 | −4.0075 | 5.5567 | 125.1480 | 10.9424 | 130.6070 |
| +0.070 | 3.66×10¹⁹ | 200.9630 | −6.2698 | 8.5523 | 180.5870 | 16.2639 | 188.3500 |
| +0.090 | 5.07×10¹⁹ | 273.1080 | −9.2046 | 12.4912 | 245.1840 | 22.9891 | 255.5430 |
| +0.110 | 6.72×10¹⁹ | 353.1430 | −12.8130 | 17.4563 | 317.1510 | 31.2504 | 330.4010 |
| +0.130 | 8.61×10¹⁹ | 438.7690 | −17.0490 | 23.4944 | 394.6920 | 41.1463 | 411.2900 |

Between those rows, the 1.0×10¹⁷ electrons per cm³ of a net doping of 10¹⁷ have this σ/τ, in the same unit:

```
    0.5718    -0.0128     0.0199
   -0.0128     0.5204     0.0438
    0.0199     0.0438     0.5428
```

Dividing by ne²/mₑ = 0.2818, also in that unit, gives 1/m in 1/mₑ:

```
    2.029    -0.045     0.071
   -0.045     1.847     0.155
    0.071     0.155     1.926
```

Its principal masses are 0.48 along (0.70, 0.30, 0.65), 0.49 along [2 −1 −1] and 0.59 along [1 1 −1]. The conductivity mass of grains side by side is their harmonic mean, 0.517 mₑ. The Fermi level lies 0.116 eV from the edge, inside the gap, where one parabolic band of free electrons would hold 2.81×10¹⁷ per cm³. The density-of-states mass is therefore (1.00×10¹⁷/2.81×10¹⁷)^(2/3) = 0.503 mₑ.

With four different tenths of the k-points left out of the fit, though never the two at the edges, the conductivity mass is 0.5164, 0.5167, 0.5172 and 0.5153. Its largest change, 0.0017 mₑ, is taken as the error from the sampling. BoltzTraP2's four fits and sums, for both carriers, took 12 s on 4 CPUs (AMD EPYC).

Hotter carriers reach further from the edge, where a band is no longer a parabola and other valleys begin:

| Carriers | T (K) | Lightest | Middle | Heaviest | Conductivity mass | Density-of-states mass |
| --- | --- | --- | --- | --- | --- | --- |
| holes | 300 | over 30 | over 30 | over 30 | over 30 | 14.3 |
| holes | 600 | over 30 | over 30 | over 30 | over 30 | 8.76 |
| holes | 900 | over 30 | over 30 | over 30 | over 30 | 6.56 |
| electrons | 300 | 0.482 | 0.495 | 0.586 | 0.517 | 0.503 |
| electrons | 600 | 0.545 | 0.565 | 0.691 | 0.594 | 0.533 |
| electrons | 900 | 0.733 | 0.774 | 0.977 | 0.815 | 0.616 |

### The undoped crystal

A band holds carriers as N = 2(m kT/2πħ²)^(3/2) levels at its edge would, with m the density-of-states mass above. Heat then excites nᵢ = √(N_c N_v) exp(−E_g/2kT) of each kind. The gap is 3.106 + 3.054 = 6.160 eV, with the correction from the dielectric-dependent hybrid of r²SCAN, and is kept at its value for atoms at rest. Hybrids differ in how much exact exchange they mix in, and so in the gap. In the calculation of this polymorph's optics, HSE06 widens it by 4.335 − 3.055 = 1.280 eV. That would multiply nᵢ at 300 K by exp((3.054 − 1.280) eV/2kT), which is about 8.0×10¹⁴, and shows how uncertain nᵢ is.

| T (K) | N_c (per cm³) | N_v (per cm³) | E_g/2kT | nᵢ (per cm³) | Fermi level above the valence top (eV) |
| --- | --- | --- | --- | --- | --- |
| 300 | 8.94×10¹⁸ | 1.36×10²¹ | 119.14 | 1.99×10⁻³² | 3.145 |
| 600 | 2.76×10¹⁹ | 1.84×10²¹ | 59.57 | 3.04×10⁻⁶ | 3.189 |
| 900 | 6.30×10¹⁹ | 2.19×10²¹ | 39.71 | 2100 | 3.218 |

### The Hall effect

With one kind of carrier alone, a Hall measurement gives n/r in place of the carriers' density n. With one time between collisions, the factor r is 1 for a single parabolic band, and departs from it where bands are warped or where light and heavy carriers conduct together. The sums were taken on a mesh of 75×45×45. For each carrier, S is the sum of v²(−∂f/∂E) along an axis, in 1/mₑ, and A is that of the slopes times the band's curvature in the plane of two axes, in 1/mₑ². For a field along axis 3, r₃ = A₁₂/(S₁S₂), and likewise for the others. None is given where the carriers would have to move along an axis with a mass over 3, since they would hop. A time that changes with energy would raise r. The fit and these sums took 4 s on 16 CPUs (AMD EPYC).

For electrons, axes 1, 2 and 3 lie along (−0.71, −0.30, −0.64), [−2 1 1] and [−1 −1 1].

| T (K) | Per cm³ | S₁ | S₂ | S₃ | A₂₃ | A₁₃ | A₁₂ | r₁ | r₂ | r₃ |
| --- | --- | --- | --- | --- | --- | --- | --- | --- | --- | --- |
| 300 | 10¹⁷ | 2.073 | 2.020 | 1.706 | 3.456 | 3.546 | 4.194 | 1.00 | 1.00 | 1.00 |
| 300 | 10¹⁹ | 2.051 | 1.998 | 1.677 | 3.361 | 3.450 | 4.106 | 1.00 | 1.00 | 1.00 |
| 300 | 10²⁰ | 1.833 | 1.771 | 1.413 | 2.536 | 2.622 | 3.276 | 1.01 | 1.01 | 1.01 |
| 600 | 10¹⁷ | 1.833 | 1.771 | 1.447 | 2.727 | 2.812 | 3.416 | 1.06 | 1.06 | 1.05 |
| 600 | 10¹⁹ | 1.805 | 1.742 | 1.417 | 2.643 | 2.728 | 3.326 | 1.07 | 1.07 | 1.06 |
| 600 | 10²⁰ | 1.542 | 1.467 | 1.153 | 1.947 | 2.029 | 2.542 | 1.15 | 1.14 | 1.12 |
| 900 | 10¹⁷ | 1.363 | 1.292 | 1.024 | 1.784 | 1.855 | 2.287 | 1.35 | 1.33 | 1.30 |
| 900 | 10¹⁹ | 1.337 | 1.266 | 1.000 | 1.728 | 1.798 | 2.221 | 1.36 | 1.34 | 1.31 |
| 900 | 10²⁰ | 1.125 | 1.050 | 0.8097 | 1.301 | 1.365 | 1.709 | 1.53 | 1.50 | 1.45 |

### Limits

A mass's error bar is its largest change when a tenth of the k-points is left out of the fit. That covers the sampling alone, and not the functional or the model. No Boltzmann mobility is given for holes. The holes' conductivity mass is over 3 electron masses, so they would go only about an atomic spacing between collisions, and band transport doesn't describe them. No Boltzmann mobility is given for electrons. It would need the static permittivity and the elastic constants of this cell from DFT. Whether the crystal can be doped is a question for its defects.

## Thermoelectric transport in Na5Zn3CuSi3Se3Cl18 (S5)

The bands are VASP's, in r²SCAN, with a Hubbard U where the polymorph has one.

The values are those of state S5, which stands for the polymorph. The bands, and any rates of scattering, are those of the calculation of the carriers.

### From the bands alone

The Seebeck coefficient S is the mean entropy that a carrier takes with it, over its charge. It depends on how the time between collisions changes with energy, and not on its size, so with few carriers, all of one kind, the bands nearly settle it. Rigid bands are filled to each doping. Two simple models show how much it hangs on the scattering: one time for all carriers, and a rate in proportion to the density of states, as sound waves give. σ/τ is the conductivity for each second of that one time. A mean S is tr(σS)/tr σ, in which each direction counts by its conductivity, so off-diagonal terms can put it outside the three entries shown. The second model's rate can turn the sign of S, which is that model's doing and no prediction. Where heat excites about as many carriers as the doping gives, electrons and holes cancel in S, which then hangs on the gap and on the ratio of their times.

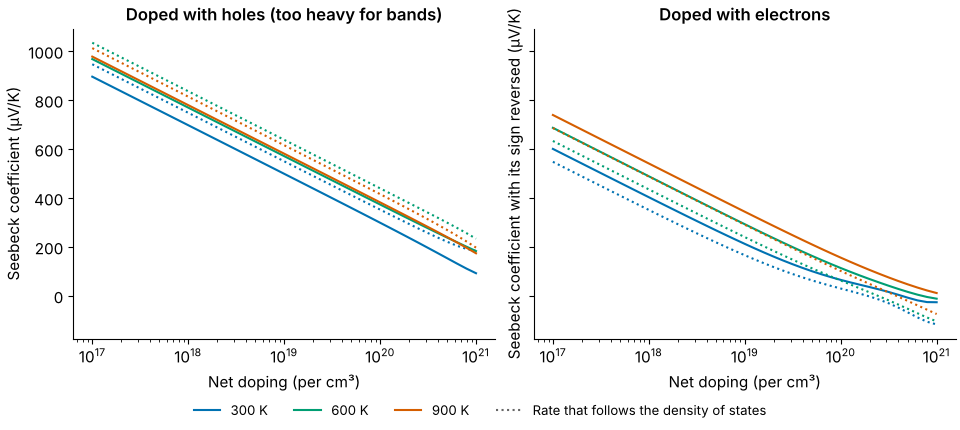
The Seebeck coefficient of Na5Zn3CuSi3Se3Cl18 (S5) from its bands alone, for grains side by side. Solid lines give every carrier the same time between collisions, and dotted ones a rate of scattering in proportion to the density of states. Where the carriers are too heavy for bands, the values are only formal.

With holes, which are too heavy for band transport, so that these are formal values, BoltzTraP2's sums give the following, with S in μV/K:

| T (K) | Net doping per cm³ | Fermi level into the band (eV) | S xx | S yy | S zz | Mean S | Mean S in the second model | σ/τ (S/(m s)) |
| --- | --- | --- | --- | --- | --- | --- | --- | --- |
| 300 | 10¹⁷ | −0.246 | +900 | +852 | +844 | +896 | +947 | 2.58×10¹³ |
| 300 | 3×10¹⁷ | −0.218 | +805 | +757 | +749 | +801 | +852 | 7.75×10¹³ |
| 300 | 10¹⁸ | −0.186 | +701 | +653 | +646 | +697 | +748 | 2.58×10¹⁴ |
| 300 | 3×10¹⁸ | −0.158 | +606 | +558 | +551 | +603 | +654 | 7.74×10¹⁴ |
| 300 | 10¹⁹ | −0.127 | +503 | +454 | +447 | +499 | +550 | 2.58×10¹⁵ |
| 300 | 3×10¹⁹ | −0.098 | +408 | +359 | +351 | +404 | +455 | 7.68×10¹⁵ |
| 300 | 10²⁰ | −0.066 | +302 | +253 | +245 | +299 | +352 | 2.51×10¹⁶ |
| 300 | 3×10²⁰ | −0.035 | +204 | +151 | +142 | +200 | +260 | 7.04×10¹⁶ |
| 300 | 10²¹ | +0.008 | +96 | +16 | +4 | +92 | +183 | 1.77×10¹⁷ |
| 600 | 10¹⁷ | −0.508 | +972 | +873 | +864 | +968 | +1035 | 2.12×10¹³ |
| 600 | 3×10¹⁷ | −0.451 | +877 | +778 | +769 | +873 | +940 | 6.35×10¹³ |
| 600 | 10¹⁸ | −0.389 | +773 | +675 | +665 | +769 | +836 | 2.12×10¹⁴ |
| 600 | 3×10¹⁸ | −0.332 | +679 | +580 | +571 | +675 | +741 | 6.34×10¹⁴ |
| 600 | 10¹⁹ | −0.269 | +575 | +476 | +467 | +571 | +638 | 2.11×10¹⁵ |
| 600 | 3×10¹⁹ | −0.212 | +480 | +381 | +371 | +476 | +543 | 6.33×10¹⁵ |
| 600 | 10²⁰ | −0.149 | +377 | +275 | +266 | +373 | +439 | 2.10×10¹⁶ |
| 600 | 3×10²⁰ | −0.087 | +284 | +176 | +165 | +280 | +344 | 6.20×10¹⁶ |
| 600 | 10²¹ | −0.007 | +186 | +54 | +38 | +183 | +233 | 2.04×10¹⁷ |
| 900 | 10¹⁷ | −0.775 | +980 | +890 | +878 | +978 | +1013 | 2.10×10¹³ |
| 900 | 3×10¹⁷ | −0.690 | +886 | +795 | +783 | +883 | +918 | 6.31×10¹³ |
| 900 | 10¹⁸ | −0.596 | +782 | +691 | +679 | +779 | +814 | 2.10×10¹⁴ |
| 900 | 3×10¹⁸ | −0.511 | +687 | +597 | +585 | +685 | +719 | 6.31×10¹⁴ |
| 900 | 10¹⁹ | −0.418 | +583 | +493 | +481 | +581 | +616 | 2.10×10¹⁵ |
| 900 | 3×10¹⁹ | −0.332 | +488 | +398 | +385 | +486 | +521 | 6.31×10¹⁵ |
| 900 | 10²⁰ | −0.237 | +384 | +293 | +280 | +382 | +416 | 2.10×10¹⁶ |
| 900 | 3×10²⁰ | −0.146 | +288 | +194 | +181 | +286 | +317 | 6.30×10¹⁶ |
| 900 | 10²¹ | −0.030 | +175 | +79 | +59 | +174 | +197 | 2.12×10¹⁷ |

With four different tenths of the k-points left out of the fit, the mean S at 300 K and 10¹⁹ holes per cm³ is +498.7, +498.7, +498.8 and +498.7.

With electrons, BoltzTraP2's sums give the following, with S in μV/K:

| T (K) | Net doping per cm³ | Fermi level into the band (eV) | S xx | S yy | S zz | Mean S | Mean S in the second model | σ/τ (S/(m s)) |
| --- | --- | --- | --- | --- | --- | --- | --- | --- |
| 300 | 10¹⁷ | −0.116 | −602 | −600 | −600 | −600 | −548 | 5.45×10¹⁵ |
| 300 | 3×10¹⁷ | −0.087 | −507 | −505 | −505 | −506 | −453 | 1.63×10¹⁶ |
| 300 | 10¹⁸ | −0.056 | −404 | −402 | −402 | −403 | −351 | 5.44×10¹⁶ |
| 300 | 3×10¹⁸ | −0.025 | −311 | −309 | −309 | −310 | −260 | 1.63×10¹⁷ |
| 300 | 10¹⁹ | +0.013 | −213 | −212 | −212 | −212 | −166 | 5.38×10¹⁷ |
| 300 | 3×10¹⁹ | +0.059 | −132 | −132 | −132 | −132 | −92 | 1.57×10¹⁸ |
| 300 | 10²⁰ | +0.143 | −64 | −64 | −65 | −65 | −30 | 4.71×10¹⁸ |
| 300 | 3×10²⁰ | +0.265 | −22 | −12 | −19 | −18 | +27 | 9.48×10¹⁸ |
| 300 | 10²¹ | +0.389 | +9 | +64 | +33 | +27 | +117 | 7.94×10¹⁸ |
| 600 | 10¹⁷ | −0.291 | −688 | −685 | −687 | −687 | −633 | 4.74×10¹⁵ |
| 600 | 3×10¹⁷ | −0.234 | −593 | −590 | −592 | −592 | −538 | 1.42×10¹⁶ |
| 600 | 10¹⁸ | −0.171 | −489 | −487 | −489 | −488 | −435 | 4.74×10¹⁶ |
| 600 | 3×10¹⁸ | −0.113 | −395 | −392 | −394 | −394 | −341 | 1.42×10¹⁷ |
| 600 | 10¹⁹ | −0.047 | −293 | −290 | −293 | −292 | −240 | 4.66×10¹⁷ |
| 600 | 3×10¹⁹ | +0.021 | −204 | −200 | −203 | −203 | −151 | 1.35×10¹⁸ |
| 600 | 10²⁰ | +0.117 | −115 | −109 | −114 | −113 | −62 | 3.91×10¹⁸ |
| 600 | 3×10²⁰ | +0.231 | −52 | −33 | −43 | −44 | +15 | 7.64×10¹⁸ |
| 600 | 10²¹ | +0.364 | −9 | +41 | +21 | +12 | +105 | 8.45×10¹⁸ |
| 900 | 10¹⁷ | −0.500 | −743 | −734 | −739 | −739 | −686 | 3.46×10¹⁵ |
| 900 | 3×10¹⁷ | −0.415 | −648 | −639 | −644 | −644 | −591 | 1.04×10¹⁶ |
| 900 | 10¹⁸ | −0.321 | −545 | −536 | −540 | −541 | −487 | 3.45×10¹⁶ |
| 900 | 3×10¹⁸ | −0.235 | −450 | −441 | −446 | −446 | −393 | 1.03×10¹⁷ |
| 900 | 10¹⁹ | −0.139 | −348 | −338 | −343 | −344 | −290 | 3.38×10¹⁷ |
| 900 | 3×10¹⁹ | −0.048 | −256 | −246 | −251 | −252 | −198 | 9.73×10¹⁷ |
| 900 | 10²⁰ | +0.064 | −162 | −148 | −155 | −156 | −101 | 2.80×10¹⁸ |
| 900 | 3×10²⁰ | +0.183 | −88 | −66 | −76 | −78 | −18 | 5.79×10¹⁸ |
| 900 | 10²¹ | +0.334 | −31 | +12 | −1 | −11 | +75 | 7.91×10¹⁸ |

With four different tenths of the k-points left out of the fit, the mean S at 300 K and 10¹⁹ electrons per cm³ is −211.8, −212.2, −212.2 and −211.9.

### Limits

The error bar on a Seebeck coefficient from the bands alone is its largest change when a tenth of the k-points is left out of the fit. That covers the sampling alone, and not the functional or the model. No power factor is given for holes. The holes' conductivity mass is over 3 electron masses, so they would go only about an atomic spacing between collisions, and band transport doesn't describe them. No power factor is given for electrons. It would need the static permittivity and the elastic constants of this cell from DFT. The holes are so heavy that they may hop, and the Seebeck coefficient of a band then doesn't apply. The bands are taken as rigid, and as they are at 0 K. Whether the crystal can be doped so far, or survives these temperatures, isn't decided here.
